# Simulated properties of GeRh8Au3, polymorph F2-3

GeRh8Au3 is treated as an alloy, with no charges. A structure search gave the polymorphs and their orderings their names. Our DFT code, like VASP, is a plane-wave DFT code. These logs supplement a report on the compound, whose other calculations supply the inputs that aren't derived here.

F2-3, an ordered state, as relaxed in r²SCAN+rVV10 with no U, in fractional coordinates:
P1; a 3.845, b 3.846, c 47.308, α 90.0, β 90.1, γ 90.0
Ge 0.839 0.175 0.236
Ge 0.841 0.175 0.310
Ge 0.851 0.177 0.862
Ge 0.343 0.676 0.389
Rh 0.343 0.176 0.427
Rh 0.342 0.176 0.349
Rh 0.844 0.176 0.467
Rh 0.340 0.175 0.271
Rh 0.842 0.176 0.388
Rh 0.845 0.177 0.546
Rh 0.348 0.177 0.665
Rh 0.849 0.177 0.783
Rh 0.351 0.177 0.900
Rh 0.346 0.177 0.586
Rh 0.848 0.177 0.704
Rh 0.350 0.177 0.823
Rh 0.847 0.177 0.625
Rh 0.349 0.177 0.744
Rh 0.345 0.176 0.506
Rh 0.341 0.675 0.311
Rh 0.843 0.676 0.427
Rh 0.340 0.675 0.229
Rh 0.842 0.676 0.349
Rh 0.344 0.676 0.468
Rh 0.840 0.675 0.271
Rh 0.345 0.677 0.546
Rh 0.848 0.677 0.665
Rh 0.349 0.677 0.783
Rh 0.851 0.677 0.900
Rh 0.846 0.677 0.586
Rh 0.348 0.677 0.704
Rh 0.850 0.677 0.823
Rh 0.347 0.677 0.625
Rh 0.849 0.677 0.744
Rh 0.350 0.677 0.862
Rh 0.845 0.676 0.506
Au 0.347 0.675 0.041
Au 0.844 0.674 0.089
Au 0.340 0.175 0.185
Au 0.341 0.674 0.138
Au 0.850 0.676 0.993
Au 0.851 0.177 0.944
Au 0.847 0.175 0.040
Au 0.840 0.675 0.185
Au 0.344 0.174 0.089
Au 0.841 0.174 0.135
Au 0.350 0.176 0.993
Au 0.351 0.677 0.945
Ge has 8 or 12 neighbours at 2.56–2.74 Å; Rh has 12 neighbours at 2.56–2.86 Å; Au has 10 or 12 neighbours at 2.72–3.04 Å (uncounted ones from 3.08, among them Ge).

A calculation below may use another cell or other axes, or relax the structure again.

## The vibrations under pressure: polymorph F2-3 of GeRh8Au3

The modes are from r²SCAN+rVV10, in our DFT code. The log of the vibrations tells of the occupations.

Pressure shortens bonds and usually raises their frequencies, and a mode that falls instead may point to a coming distortion. The elastic constants and the atoms' shifts under strain, from strained cells, gave the cell and the atoms for a small pressure of each sign. Each of those cells then had its force constants calculated as the relaxed one had, by displacements of 0.015 Å in r²SCAN+rVV10, in our DFT code.

The relaxed cell was strained in each of the six ways, in both senses, with the atoms held at their fractional places. The stress in GPa, positive in tension, and the forces in eV/Å are from r²SCAN+rVV10 on a mesh of 10×10×1 k-points. Shears are engineering strains, and tensors are listed as xx, yy, zz, yz, xz and xy. Our DFT code returned:

```
strain xx +1%
stress 3.3832 1.9578 1.7035 0.0000 -0.0004 0.0000
Ge1 -0.00009 0.00000 0.05636
Ge2 0.00000 0.00000 0.00026
Ge3 0.00000 0.00000 -0.00336
Ge4 -0.00003 0.00000 0.02613
Rh1 0.00002 0.00001 -0.06675
Rh2 -0.00009 -0.00001 0.09910
Rh3 -0.00001 0.00000 0.01772
Rh4 0.00004 0.00000 -0.02692
Rh5 -0.00001 0.00000 0.00432
Rh6 0.00000 0.00000 -0.00146
Rh7 0.00000 0.00000 0.00191
Rh8 0.00003 0.00000 -0.03172
Rh9 -0.00002 0.00000 0.01874
Rh10 -0.00001 0.00000 0.01302
Rh11 0.00001 0.00000 -0.01393
Rh12 0.00006 0.00000 -0.04126
Rh13 0.00000 0.00000 -0.00730
Rh14 0.00000 0.00000 0.00964
Rh15 0.00002 0.00000 -0.02373
Rh16 0.00001 0.00000 -0.00262
Rh17 -0.00003 0.00000 0.01529
Rh18 -0.00002 0.00000 -0.01560
Rh19 0.00010 0.00001 -0.08567
Rh20 -0.00003 0.00000 0.01818
Rh21 -0.00005 0.00000 0.03546
Rh22 0.00000 0.00000 -0.00230
Rh23 0.00000 0.00000 0.00118
Rh24 0.00000 0.00000 0.01970
Rh25 0.00009 0.00001 -0.09460
Rh26 0.00000 0.00000 0.00210
Rh27 0.00000 0.00000 0.00287
Rh28 -0.00002 0.00000 0.06087
Rh29 0.00000 0.00000 -0.00663
Rh30 -0.00002 0.00000 0.01991
Rh31 -0.00001 0.00000 0.03639
Rh32 0.00000 0.00000 -0.00713
Au1 0.00001 0.00000 -0.00363
Au2 0.00001 0.00000 -0.00419
Au3 0.00002 0.00000 -0.01673
Au4 0.00000 0.00000 0.01352
Au5 0.00001 0.00000 -0.01090
Au6 0.00003 0.00000 -0.02037
Au7 0.00000 0.00000 -0.00399
Au8 -0.00003 0.00000 0.01782
Au9 -0.00002 0.00000 0.01593
Au10 0.00000 0.00000 -0.00528
Au11 -0.00001 0.00000 0.00052
Au12 0.00003 0.00000 -0.01081

strain xx -1%
stress -3.5959 -2.1055 -1.9767 0.0000 0.0006 0.0000
Ge1 0.00009 0.00000 -0.04791
Ge2 -0.00001 0.00000 0.00932
Ge3 0.00002 0.00000 -0.03963
Ge4 0.00001 0.00000 0.00955
Rh1 -0.00002 0.00000 0.05583
Rh2 0.00010 0.00001 -0.09746
Rh3 0.00000 0.00000 -0.00857
Rh4 -0.00005 0.00000 0.02795
Rh5 0.00002 0.00000 -0.02485
Rh6 0.00000 0.00000 0.00391
Rh7 0.00000 0.00000 0.00483
Rh8 -0.00001 0.00000 -0.01708
Rh9 0.00002 0.00000 -0.01362
Rh10 0.00000 0.00000 -0.00026
Rh11 0.00000 0.00000 -0.00094
Rh12 -0.00007 0.00000 0.04013
Rh13 0.00001 0.00000 -0.01809
Rh14 0.00000 0.00000 0.00839
Rh15 -0.00001 0.00000 0.00137
Rh16 -0.00001 0.00000 0.00989
Rh17 0.00004 0.00000 -0.03012
Rh18 0.00005 0.00000 -0.02649
Rh19 -0.00011 -0.00001 0.09828
Rh20 0.00003 0.00000 -0.00936
Rh21 0.00005 0.00000 -0.03982
Rh22 0.00000 0.00000 -0.00822
Rh23 0.00000 0.00000 0.00541
Rh24 -0.00003 0.00000 0.04931
Rh25 -0.00011 -0.00001 0.10540
Rh26 -0.00001 0.00000 0.01029
Rh27 0.00000 0.00000 -0.00270
Rh28 0.00003 0.00001 -0.06824
Rh29 0.00000 0.00000 0.00071
Rh30 0.00001 0.00000 -0.00271
Rh31 0.00000 0.00000 0.00063
Rh32 0.00001 0.00000 -0.01575
Au1 0.00000 0.00000 -0.00636
Au2 -0.00002 0.00000 0.01559
Au3 -0.00003 0.00000 0.02432
Au4 -0.00001 0.00000 0.00833
Au5 -0.00001 0.00000 0.00508
Au6 -0.00003 0.00000 -0.00218
Au7 0.00000 0.00000 0.00403
Au8 0.00003 0.00000 -0.01372
Au9 0.00002 0.00000 -0.00626
Au10 0.00000 0.00000 0.00010
Au11 0.00001 0.00000 -0.00739
Au12 -0.00004 0.00000 0.00904

strain yy +1%
stress 1.9578 3.3832 1.7035 0.0001 0.0001 0.0000
Ge1 -0.00003 0.00000 0.05636
Ge2 0.00000 0.00000 0.00026
Ge3 0.00000 0.00000 -0.00336
Ge4 -0.00001 0.00000 0.02613
Rh1 -0.00001 0.00000 0.01529
Rh2 0.00004 0.00001 -0.08567
Rh3 -0.00001 0.00000 0.01772
Rh4 -0.00002 0.00000 0.03546
Rh5 0.00000 0.00000 0.00432
Rh6 0.00000 0.00000 -0.00146
Rh7 0.00000 0.00000 0.00118
Rh8 0.00002 0.00000 -0.03172
Rh9 0.00005 0.00001 -0.09460
Rh10 0.00000 0.00000 0.00210
Rh11 0.00001 0.00000 -0.01393
Rh12 -0.00003 0.00000 0.06087
Rh13 0.00000 0.00000 -0.00730
Rh14 -0.00001 0.00000 0.01991
Rh15 0.00000 0.00000 -0.00713
Rh16 0.00000 0.00000 -0.00262
Rh17 0.00003 0.00001 -0.06675
Rh18 0.00001 0.00000 -0.01560
Rh19 -0.00005 -0.00001 0.09910
Rh20 -0.00001 0.00000 0.01818
Rh21 0.00001 0.00000 -0.02692
Rh22 0.00000 0.00000 -0.00230
Rh23 0.00000 0.00000 0.00191
Rh24 -0.00001 0.00000 0.01970
Rh25 -0.00001 0.00000 0.01874
Rh26 -0.00001 0.00000 0.01302
Rh27 0.00000 0.00000 0.00287
Rh28 0.00002 0.00000 -0.04126
Rh29 0.00000 0.00000 -0.00663
Rh30 0.00000 0.00000 0.00964
Rh31 -0.00002 0.00000 0.03639
Rh32 0.00001 0.00000 -0.02373
Au1 0.00000 0.00000 -0.00363
Au2 -0.00001 0.00000 0.01593
Au3 -0.00001 0.00000 0.01782
Au4 -0.00001 0.00000 0.01352
Au5 0.00000 0.00000 0.00052
Au6 0.00001 0.00000 -0.02037
Au7 0.00000 0.00000 -0.00399
Au8 0.00001 0.00000 -0.01673
Au9 0.00000 0.00000 -0.00419
Au10 0.00000 0.00000 -0.00528
Au11 0.00001 0.00000 -0.01090
Au12 0.00001 0.00000 -0.01081

strain yy -1%
stress -2.1055 -3.5959 -1.9767 -0.0001 -0.0001 0.0000
Ge1 0.00002 0.00000 -0.04791
Ge2 0.00000 0.00000 0.00932
Ge3 0.00002 0.00000 -0.03963
Ge4 0.00000 0.00000 0.00955
Rh1 0.00001 0.00000 -0.03012
Rh2 -0.00005 -0.00001 0.09828
Rh3 0.00000 0.00000 -0.00857
Rh4 0.00002 0.00000 -0.03982
Rh5 0.00001 0.00000 -0.02485
Rh6 0.00000 0.00000 0.00391
Rh7 0.00000 0.00000 0.00541
Rh8 0.00001 0.00000 -0.01708
Rh9 -0.00005 -0.00001 0.10540
Rh10 -0.00001 0.00000 0.01029
Rh11 0.00000 0.00000 -0.00094
Rh12 0.00003 0.00001 -0.06824
Rh13 0.00001 0.00000 -0.01809
Rh14 0.00000 0.00000 -0.00271
Rh15 0.00001 0.00000 -0.01575
Rh16 0.00000 0.00000 0.00989
Rh17 -0.00003 0.00000 0.05583
Rh18 0.00001 0.00000 -0.02649
Rh19 0.00005 0.00001 -0.09746
Rh20 0.00000 0.00000 -0.00936
Rh21 -0.00001 0.00000 0.02795
Rh22 0.00000 0.00000 -0.00822
Rh23 0.00000 0.00000 0.00483
Rh24 -0.00002 0.00000 0.04931
Rh25 0.00001 0.00000 -0.01362
Rh26 0.00000 0.00000 -0.00026
Rh27 0.00000 0.00000 -0.00270
Rh28 -0.00002 0.00000 0.04013
Rh29 0.00000 0.00000 0.00071
Rh30 0.00000 0.00000 0.00839
Rh31 0.00000 0.00000 0.00063
Rh32 0.00000 0.00000 0.00137
Au1 0.00000 0.00000 -0.00636
Au2 0.00000 0.00000 -0.00626
Au3 0.00001 0.00000 -0.01372
Au4 0.00000 0.00000 0.00833
Au5 0.00000 0.00000 -0.00739
Au6 0.00000 0.00000 -0.00218
Au7 0.00000 0.00000 0.00403
Au8 -0.00001 0.00000 0.02432
Au9 -0.00001 0.00000 0.01559
Au10 0.00000 0.00000 0.00010
Au11 0.00000 0.00000 0.00508
Au12 0.00000 0.00000 0.00904

strain zz +1%
stress 1.7727 1.7727 3.2497 -0.0001 0.0005 0.0000
Ge1 0.00000 -0.00001 0.11973
Ge2 0.00001 0.00000 -0.01116
Ge3 0.00002 0.00000 -0.02376
Ge4 -0.00001 0.00000 0.04350
Rh1 -0.00001 0.00000 0.03530
Rh2 0.00005 0.00000 -0.00296
Rh3 0.00001 0.00000 -0.01424
Rh4 -0.00004 0.00000 0.01359
Rh5 0.00003 0.00000 -0.04159
Rh6 0.00000 0.00000 0.00590
Rh7 0.00000 0.00000 0.00366
Rh8 0.00000 0.00000 -0.02680
Rh9 0.00002 0.00000 -0.02039
Rh10 0.00000 0.00000 0.00652
Rh11 0.00000 0.00000 -0.00242
Rh12 -0.00002 0.00000 -0.04538
Rh13 0.00001 0.00000 -0.01244
Rh14 0.00000 0.00000 0.00909
Rh15 0.00000 0.00000 -0.01417
Rh16 -0.00001 0.00000 0.01303
Rh17 0.00001 0.00000 0.03530
Rh18 0.00002 0.00000 0.02164
Rh19 -0.00005 0.00000 -0.00296
Rh20 0.00001 0.00000 0.02015
Rh21 0.00002 0.00000 0.01359
Rh22 0.00000 0.00000 -0.00948
Rh23 0.00000 0.00000 0.00366
Rh24 -0.00002 0.00000 0.03566
Rh25 -0.00004 0.00000 -0.02039
Rh26 -0.00001 0.00000 0.00652
Rh27 0.00000 0.00000 -0.00035
Rh28 0.00002 0.00000 -0.04538
Rh29 0.00000 0.00000 -0.00448
Rh30 0.00000 0.00000 0.00909
Rh31 -0.00001 0.00000 0.01711
Rh32 0.00001 0.00000 -0.01417
Au1 -0.00001 0.00000 0.00286
Au2 -0.00001 0.00000 0.00229
Au3 -0.00001 0.00000 -0.01167
Au4 -0.00002 0.00000 0.03834
Au5 -0.00001 0.00000 -0.00110
Au6 0.00000 0.00000 -0.05186
Au7 0.00001 0.00000 -0.00534
Au8 0.00003 0.00000 -0.01167
Au9 0.00001 0.00000 0.00229
Au10 0.00002 0.00000 -0.02435
Au11 0.00001 0.00000 -0.00110
Au12 -0.00001 0.00000 -0.03915

strain zz -1%
stress -1.9071 -1.9071 -3.6063 0.0001 -0.0005 0.0000
Ge1 -0.00001 0.00001 -0.11163
Ge2 -0.00001 0.00000 0.02135
Ge3 0.00000 0.00000 -0.01896
Ge4 -0.00001 0.00000 -0.00721
Rh1 0.00002 0.00000 -0.05147
Rh2 -0.00006 0.00000 0.00976
Rh3 -0.00001 0.00000 0.02402
Rh4 0.00004 0.00000 -0.01569
Rh5 -0.00002 0.00000 0.02230
Rh6 0.00000 0.00000 -0.00198
Rh7 0.00000 0.00000 0.00275
Rh8 0.00003 0.00000 -0.02447
Rh9 -0.00002 0.00000 0.02627
Rh10 0.00000 0.00000 0.00647
Rh11 0.00001 0.00000 -0.01187
Rh12 0.00002 0.00000 0.04335
Rh13 0.00000 0.00000 -0.01114
Rh14 -0.00001 0.00000 0.00922
Rh15 0.00001 0.00000 -0.00859
Rh16 0.00001 0.00000 -0.00732
Rh17 0.00000 0.00000 -0.05147
Rh18 0.00000 0.00000 -0.06494
Rh19 0.00006 0.00000 0.00976
Rh20 -0.00002 0.00000 -0.00974
Rh21 -0.00002 0.00000 -0.01569
Rh22 0.00000 0.00000 -0.00290
Rh23 0.00000 0.00000 0.00275
Rh24 -0.00001 0.00000 0.03398
Rh25 0.00004 0.00000 0.02627
Rh26 0.00000 0.00000 0.00647
Rh27 0.00000 0.00000 -0.00162
Rh28 -0.00002 0.00000 0.04335
Rh29 0.00000 0.00000 -0.00246
Rh30 -0.00001 0.00000 0.00922
Rh31 -0.00001 0.00000 0.02187
Rh32 0.00000 0.00000 -0.00859
Au1 0.00001 0.00000 -0.01279
Au2 0.00001 0.00000 0.00860
Au3 0.00001 0.00000 0.01975
Au4 0.00001 0.00000 -0.01804
Au5 0.00001 0.00000 -0.00573
Au6 0.00001 0.00000 0.03009
Au7 0.00000 0.00000 0.00522
Au8 -0.00003 0.00000 0.01975
Au9 -0.00002 0.00000 0.00860
Au10 -0.00001 0.00000 0.02066
Au11 0.00000 0.00000 -0.00573
Au12 0.00001 0.00000 0.03822

strain yz +2%
stress -0.0033 -0.1547 -0.2315 2.5974 0.0001 0.0001
Ge1 0.00000 0.12422 0.00044
Ge2 0.00000 -0.00176 0.00486
Ge3 0.00001 0.00828 -0.02134
Ge4 -0.00001 0.02802 0.01625
Rh1 0.00001 0.05277 -0.01063
Rh2 -0.00001 -0.11885 0.01298
Rh3 0.00000 -0.00445 0.00553
Rh4 0.00000 0.06137 -0.00372
Rh5 0.00001 0.01309 -0.01064
Rh6 0.00000 -0.00103 0.00019
Rh7 0.00000 0.00026 0.00351
Rh8 0.00001 -0.03232 -0.02122
Rh9 -0.00001 -0.10263 0.00916
Rh10 0.00000 -0.00889 0.00565
Rh11 0.00000 -0.00241 -0.00893
Rh12 0.00001 -0.01163 -0.00588
Rh13 0.00001 0.00480 -0.01243
Rh14 0.00000 0.01481 0.00783
Rh15 0.00001 0.00269 -0.01034
Rh16 0.00000 -0.01117 0.00377
Rh17 0.00000 0.01957 -0.00342
Rh18 0.00001 0.06398 -0.02372
Rh19 0.00000 0.09888 -0.00367
Rh20 0.00000 0.04380 0.00076
Rh21 0.00000 -0.06222 -0.00099
Rh22 0.00000 -0.00517 -0.00322
Rh23 0.00000 0.00149 0.00404
Rh24 -0.00002 -0.01137 0.03477
Rh25 0.00000 0.01769 0.00140
Rh26 0.00000 0.00308 0.00629
Rh27 0.00000 0.00592 0.00087
Rh28 0.00000 -0.08829 0.00403
Rh29 0.00000 -0.00194 -0.00330
Rh30 0.00000 0.00039 0.00710
Rh31 -0.00001 -0.00393 0.01806
Rh32 0.00001 -0.00937 -0.01079
Au1 0.00000 -0.00620 -0.00671
Au2 0.00000 0.02385 0.00461
Au3 0.00000 0.04840 0.00002
Au4 0.00000 -0.00270 0.00758
Au5 0.00000 0.01058 -0.00299
Au6 0.00001 -0.04960 -0.00966
Au7 0.00000 0.00497 0.00170
Au8 0.00000 -0.02723 0.00701
Au9 0.00000 -0.02332 0.00607
Au10 0.00000 0.01061 0.00085
Au11 0.00000 -0.01776 -0.00351
Au12 0.00000 -0.05928 0.00186

strain yz -2%
stress -0.0034 -0.1544 -0.2318 -2.5974 0.0001 -0.0001
Ge1 0.00000 -0.12422 0.00044
Ge2 0.00000 0.00176 0.00485
Ge3 0.00001 -0.00828 -0.02135
Ge4 -0.00001 -0.02802 0.01625
Rh1 0.00001 -0.05277 -0.01063
Rh2 -0.00001 0.11885 0.01302
Rh3 0.00000 0.00445 0.00552
Rh4 0.00000 -0.06137 -0.00373
Rh5 0.00001 -0.01309 -0.01065
Rh6 0.00000 0.00103 0.00019
Rh7 0.00000 -0.00026 0.00351
Rh8 0.00001 0.03233 -0.02121
Rh9 -0.00001 0.10263 0.00919
Rh10 0.00000 0.00889 0.00566
Rh11 0.00000 0.00242 -0.00892
Rh12 0.00001 0.01163 -0.00592
Rh13 0.00001 -0.00479 -0.01243
Rh14 0.00000 -0.01481 0.00782
Rh15 0.00001 -0.00269 -0.01034
Rh16 0.00000 0.01117 0.00378
Rh17 0.00000 -0.01957 -0.00339
Rh18 0.00001 -0.06398 -0.02372
Rh19 0.00000 -0.09887 -0.00372
Rh20 0.00000 -0.04380 0.00075
Rh21 0.00000 0.06222 -0.00097
Rh22 0.00000 0.00517 -0.00322
Rh23 0.00000 -0.00149 0.00404
Rh24 -0.00002 0.01136 0.03478
Rh25 0.00000 -0.01769 0.00138
Rh26 0.00000 -0.00308 0.00628
Rh27 0.00000 -0.00592 0.00087
Rh28 0.00000 0.08829 0.00404
Rh29 0.00000 0.00194 -0.00330
Rh30 0.00000 -0.00039 0.00710
Rh31 -0.00001 0.00392 0.01805
Rh32 0.00001 0.00937 -0.01078
Au1 0.00000 0.00620 -0.00670
Au2 0.00000 -0.02385 0.00460
Au3 0.00000 -0.04840 0.00000
Au4 0.00000 0.00270 0.00759
Au5 0.00000 -0.01058 -0.00299
Au6 0.00001 0.04961 -0.00966
Au7 0.00000 -0.00497 0.00170
Au8 0.00000 0.02723 0.00701
Au9 0.00000 0.02332 0.00608
Au10 0.00000 -0.01061 0.00084
Au11 0.00000 0.01776 -0.00351
Au12 0.00000 0.05928 0.00186

strain xz +2%
stress -0.1555 -0.0032 -0.2307 0.0000 2.5974 -0.0002
Ge1 0.12422 0.00000 0.00044
Ge2 -0.00176 0.00000 0.00487
Ge3 0.00829 0.00000 -0.02132
Ge4 0.02801 0.00000 0.01625
Rh1 0.01957 0.00000 -0.00350
Rh2 0.09888 0.00000 -0.00354
Rh3 -0.00445 0.00000 0.00555
Rh4 -0.06222 0.00000 -0.00105
Rh5 0.01310 0.00000 -0.01059
Rh6 -0.00103 0.00000 0.00018
Rh7 0.00149 0.00000 0.00403
Rh8 -0.03231 0.00000 -0.02124
Rh9 0.01769 0.00000 0.00144
Rh10 0.00308 0.00000 0.00629
Rh11 -0.00241 0.00000 -0.00894
Rh12 -0.08829 0.00000 0.00399
Rh13 0.00480 0.00000 -0.01242
Rh14 0.00039 0.00000 0.00710
Rh15 -0.00936 0.00000 -0.01080
Rh16 -0.01117 0.00000 0.00375
Rh17 0.05278 0.00000 -0.01062
Rh18 0.06399 0.00000 -0.02373
Rh19 -0.11886 0.00000 0.01285
Rh20 0.04380 0.00000 0.00078
Rh21 0.06137 0.00000 -0.00367
Rh22 -0.00516 0.00000 -0.00321
Rh23 0.00026 0.00000 0.00350
Rh24 -0.01138 0.00000 0.03476
Rh25 -0.10263 0.00000 0.00905
Rh26 -0.00890 0.00000 0.00565
Rh27 0.00592 0.00000 0.00087
Rh28 -0.01163 0.00000 -0.00580
Rh29 -0.00194 0.00000 -0.00330
Rh30 0.01480 0.00000 0.00784
Rh31 -0.00394 0.00000 0.01808
Rh32 0.00270 0.00000 -0.01033
Au1 -0.00619 0.00000 -0.00672
Au2 -0.02332 0.00000 0.00605
Au3 -0.02723 0.00000 0.00699
Au4 -0.00270 0.00000 0.00756
Au5 -0.01776 0.00000 -0.00353
Au6 -0.04960 0.00000 -0.00965
Au7 0.00497 0.00000 0.00170
Au8 0.04840 0.00000 0.00006
Au9 0.02385 0.00000 0.00463
Au10 0.01060 0.00000 0.00087
Au11 0.01058 0.00000 -0.00298
Au12 -0.05928 0.00000 0.00185

strain xz -2%
stress -0.1536 -0.0035 -0.2327 0.0000 -2.5973 0.0002
Ge1 -0.12422 0.00000 0.00044
Ge2 0.00176 0.00000 0.00485
Ge3 -0.00827 0.00000 -0.02137
Ge4 -0.02803 0.00000 0.01625
Rh1 -0.01957 0.00000 -0.00331
Rh2 -0.09887 0.00000 -0.00385
Rh3 0.00444 0.00000 0.00550
Rh4 0.06223 0.00000 -0.00091
Rh5 -0.01309 0.00000 -0.01070
Rh6 0.00103 0.00000 0.00020
Rh7 -0.00149 0.00000 0.00404
Rh8 0.03234 0.00000 -0.02119
Rh9 -0.01769 0.00000 0.00134
Rh10 -0.00308 0.00000 0.00628
Rh11 0.00242 0.00000 -0.00891
Rh12 0.08829 0.00000 0.00407
Rh13 -0.00479 0.00000 -0.01244
Rh14 -0.00039 0.00000 0.00710
Rh15 0.00938 0.00000 -0.01077
Rh16 0.01117 0.00000 0.00380
Rh17 -0.05277 0.00000 -0.01063
Rh18 -0.06397 0.00000 -0.02372
Rh19 0.11885 0.00000 0.01314
Rh20 -0.04380 0.00000 0.00074
Rh21 -0.06137 0.00000 -0.00378
Rh22 0.00517 0.00000 -0.00322
Rh23 -0.00026 0.00000 0.00351
Rh24 0.01135 0.00000 0.03480
Rh25 0.10262 0.00000 0.00930
Rh26 0.00889 0.00000 0.00566
Rh27 -0.00592 0.00000 0.00086
Rh28 0.01164 0.00000 -0.00600
Rh29 0.00195 0.00000 -0.00330
Rh30 -0.01481 0.00000 0.00781
Rh31 0.00392 0.00000 0.01804
Rh32 -0.00268 0.00000 -0.01035
Au1 0.00620 0.00000 -0.00670
Au2 0.02331 0.00000 0.00609
Au3 0.02723 0.00000 0.00703
Au4 0.00270 0.00000 0.00761
Au5 0.01776 0.00000 -0.00349
Au6 0.04961 0.00000 -0.00967
Au7 -0.00498 0.00000 0.00169
Au8 -0.04840 0.00000 -0.00005
Au9 -0.02385 0.00000 0.00458
Au10 -0.01061 0.00000 0.00082
Au11 -0.01058 0.00000 -0.00300
Au12 0.05927 0.00000 0.00186

strain xy +2%
stress -0.1927 -0.1927 -0.0492 0.0001 -0.0001 2.8756
Ge1 -0.00001 -0.00006 0.00610
Ge2 0.00000 0.00000 0.00460
Ge3 0.00001 0.00000 -0.02172
Ge4 -0.00001 -0.00002 0.02023
Rh1 0.00000 -0.00003 -0.00450
Rh2 -0.00001 0.00006 0.00376
Rh3 0.00000 0.00000 0.00587
Rh4 0.00000 -0.00003 -0.00182
Rh5 0.00001 -0.00001 -0.01381
Rh6 0.00000 0.00000 0.00118
Rh7 0.00000 0.00000 0.00462
Rh8 0.00001 0.00002 -0.02376
Rh9 0.00000 0.00005 0.00665
Rh10 0.00000 0.00000 0.00567
Rh11 0.00001 0.00000 -0.01110
Rh12 0.00001 0.00001 -0.00563
Rh13 0.00000 0.00000 -0.00966
Rh14 0.00000 -0.00001 0.00857
Rh15 0.00001 0.00000 -0.01202
Rh16 0.00000 0.00001 0.00640
Rh17 0.00000 -0.00001 -0.00450
Rh18 0.00001 -0.00003 -0.02266
Rh19 0.00000 -0.00005 0.00376
Rh20 -0.00001 -0.00002 0.00402
Rh21 0.00000 0.00003 -0.00182
Rh22 0.00000 0.00000 -0.00147
Rh23 0.00000 0.00000 0.00462
Rh24 -0.00002 0.00000 0.03384
Rh25 0.00000 -0.00001 0.00665
Rh26 0.00000 0.00000 0.00567
Rh27 0.00000 0.00000 0.00022
Rh28 0.00000 0.00004 -0.00563
Rh29 0.00000 0.00000 -0.00674
Rh30 -0.00001 0.00000 0.00857
Rh31 -0.00001 0.00000 0.01991
Rh32 0.00001 0.00001 -0.01202
Au1 0.00000 0.00000 -0.00325
Au2 0.00000 -0.00001 0.00572
Au3 0.00000 -0.00002 0.00217
Au4 -0.00001 0.00000 0.01348
Au5 0.00000 -0.00001 -0.00370
Au6 0.00001 0.00003 -0.01187
Au7 0.00000 0.00000 -0.00087
Au8 0.00000 0.00001 0.00217
Au9 0.00000 0.00001 0.00572
Au10 0.00000 0.00000 -0.00541
Au11 0.00000 0.00001 -0.00370
Au12 0.00001 0.00003 -0.00246

strain xy -2%
stress -0.1927 -0.1927 -0.0492 -0.0002 -0.0001 -2.8756
Ge1 0.00001 0.00006 0.00610
Ge2 0.00000 0.00000 0.00460
Ge3 0.00001 0.00001 -0.02172
Ge4 -0.00001 0.00001 0.02023
Rh1 0.00000 0.00003 -0.00450
Rh2 0.00001 -0.00006 0.00376
Rh3 0.00000 0.00000 0.00587
Rh4 0.00000 0.00003 -0.00182
Rh5 0.00001 0.00001 -0.01381
Rh6 0.00000 0.00000 0.00118
Rh7 0.00000 0.00000 0.00462
Rh8 0.00001 -0.00001 -0.02376
Rh9 0.00000 -0.00005 0.00665
Rh10 0.00000 0.00000 0.00567
Rh11 0.00001 0.00000 -0.01110
Rh12 -0.00001 -0.00001 -0.00563
Rh13 0.00001 0.00000 -0.00966
Rh14 0.00000 0.00001 0.00857
Rh15 0.00000 0.00000 -0.01202
Rh16 0.00000 -0.00001 0.00640
Rh17 0.00001 0.00001 -0.00450
Rh18 0.00002 0.00003 -0.02266
Rh19 -0.00001 0.00005 0.00376
Rh20 0.00000 0.00002 0.00402
Rh21 0.00001 -0.00003 -0.00182
Rh22 0.00000 0.00000 -0.00147
Rh23 0.00000 0.00000 0.00462
Rh24 -0.00002 -0.00001 0.03384
Rh25 -0.00001 0.00001 0.00665
Rh26 0.00000 0.00000 0.00567
Rh27 0.00000 0.00000 0.00022
Rh28 0.00000 -0.00004 -0.00563
Rh29 0.00000 0.00000 -0.00674
Rh30 0.00000 0.00000 0.00857
Rh31 -0.00001 0.00000 0.01991
Rh32 0.00001 0.00000 -0.01202
Au1 0.00000 0.00000 -0.00325
Au2 0.00000 0.00001 0.00572
Au3 0.00000 0.00002 0.00217
Au4 -0.00001 0.00000 0.01348
Au5 0.00000 0.00001 -0.00370
Au6 0.00000 -0.00002 -0.01187
Au7 0.00000 0.00000 -0.00087
Au8 0.00000 -0.00001 0.00217
Au9 0.00000 -0.00001 0.00572
Au10 0.00001 0.00001 -0.00541
Au11 0.00000 -0.00001 -0.00370
Au12 0.00000 -0.00003 -0.00246
```

### The squeezed cell

Its vectors, as rows in Å, are:

```
 3.8324   0.0000   0.0019
 0.0000   3.8324   0.0003
-0.0232  -0.0036  46.9912
```

It returned this stress in GPa, positive in tension:

```
-2.8286   0.0000   0.0000
 0.0000  -2.8286   0.0000
 0.0000   0.0000  -2.8354
```

So its pressure is +2.8313 GPa from the relaxed cell's -0.0005, at a volume -1.20% from it. The largest force left on an atom is 5.0 meV/Å. Its displaced cells returned these forces in eV/Å, with the shifts in Å:

```
at rest
Ge1 0.00000 0.00000 0.00498
Ge2 0.00000 0.00000 -0.00017
Ge3 0.00000 0.00000 0.00044
Ge4 0.00000 0.00000 0.00101
Rh1 0.00000 0.00000 -0.00013
Rh2 0.00000 0.00000 0.00027
Rh3 0.00000 0.00000 -0.00113
Rh4 0.00000 0.00000 0.00138
Rh5 0.00000 0.00000 0.00019
Rh6 0.00000 0.00000 -0.00003
Rh7 0.00000 0.00000 0.00033
Rh8 0.00000 0.00000 0.00082
Rh9 0.00000 0.00000 -0.00216
Rh10 0.00000 0.00000 -0.00014
Rh11 0.00000 0.00000 0.00064
Rh12 0.00000 0.00000 0.00030
Rh13 0.00000 0.00000 -0.00039
Rh14 0.00000 0.00000 0.00007
Rh15 0.00000 0.00000 0.00006
Rh16 0.00000 0.00000 0.00065
Rh17 0.00000 0.00000 -0.00013
Rh18 0.00000 0.00000 -0.00010
Rh19 0.00000 0.00000 0.00027
Rh20 0.00000 0.00000 -0.00031
Rh21 0.00000 0.00000 0.00138
Rh22 0.00000 0.00000 0.00021
Rh23 0.00000 0.00000 0.00033
Rh24 0.00000 0.00000 -0.00130
Rh25 0.00000 0.00000 -0.00216
Rh26 0.00000 0.00000 -0.00014
Rh27 0.00000 0.00000 -0.00021
Rh28 0.00000 0.00000 0.00030
Rh29 0.00000 0.00000 0.00018
Rh30 0.00000 0.00000 0.00007
Rh31 0.00000 0.00000 0.00055
Rh32 0.00000 0.00000 0.00006
Au1 0.00000 0.00000 0.00116
Au2 0.00000 0.00000 -0.00055
Au3 0.00000 0.00000 -0.00010
Au4 0.00000 0.00000 0.00311
Au5 0.00000 0.00000 -0.00062
Au6 0.00000 0.00000 -0.00175
Au7 0.00000 0.00000 -0.00094
Au8 0.00000 0.00000 -0.00010
Au9 0.00000 0.00000 -0.00055
Au10 0.00000 0.00000 -0.00315
Au11 0.00000 0.00000 -0.00062
Au12 0.00000 0.00000 -0.00184

Ge1 moved by 0.00121 0.00000 0.01495
Ge1 -0.00417 0.00001 -0.10913
Ge2 0.00074 0.00000 0.02125
Ge3 0.00000 0.00000 0.00088
Ge4 0.00001 0.00000 0.00224
Rh1 0.00001 0.00000 -0.00065
Rh2 0.00001 0.00000 -0.00202
Rh3 -0.00001 0.00000 -0.00202
Rh4 0.00391 0.00000 0.03614
Rh5 0.00001 0.00000 0.00310
Rh6 0.00000 0.00000 0.00013
Rh7 0.00000 0.00000 0.00036
Rh8 -0.00001 0.00000 0.00073
Rh9 0.00001 0.00000 -0.00245
Rh10 0.00000 0.00000 -0.00020
Rh11 0.00000 0.00000 0.00065
Rh12 0.00000 0.00000 0.00014
Rh13 0.00000 0.00000 -0.00038
Rh14 0.00001 0.00000 0.00006
Rh15 -0.00001 0.00000 0.00026
Rh16 0.00019 0.00000 0.01114
Rh17 -0.00001 0.00000 -0.00065
Rh18 0.00015 0.00000 -0.00894
Rh19 -0.00018 0.00000 -0.00202
Rh20 0.00000 0.00000 0.00028
Rh21 -0.00068 0.00000 0.03613
Rh22 -0.00001 0.00000 0.00001
Rh23 0.00000 0.00000 0.00036
Rh24 0.00000 0.00000 -0.00123
Rh25 0.00000 0.00000 -0.00245
Rh26 0.00000 0.00000 -0.00020
Rh27 0.00000 0.00000 -0.00022
Rh28 0.00000 0.00000 0.00014
Rh29 0.00000 0.00000 0.00012
Rh30 0.00000 0.00000 0.00006
Rh31 0.00000 0.00000 0.00059
Rh32 0.00001 0.00000 0.00026
Au1 0.00001 0.00000 0.00134
Au2 0.00002 0.00000 -0.00018
Au3 0.00036 0.00000 0.00998
Au4 0.00009 0.00000 0.00480
Au5 0.00000 0.00000 -0.00059
Au6 0.00000 0.00000 -0.00162
Au7 0.00000 0.00000 -0.00117
Au8 -0.00038 0.00000 0.00998
Au9 -0.00001 0.00000 -0.00018
Au10 -0.00009 0.00000 -0.00228
Au11 0.00000 0.00000 -0.00060
Au12 0.00000 0.00000 -0.00196

Ge1 moved by -0.00121 0.00000 -0.01495
Ge1 0.00375 -0.00001 0.11556
Ge2 -0.00072 0.00000 -0.02145
Ge3 0.00000 0.00000 -0.00004
Ge4 -0.00001 0.00000 -0.00027
Rh1 -0.00001 0.00000 0.00038
Rh2 -0.00001 0.00000 0.00268
Rh3 0.00001 0.00000 -0.00023
Rh4 -0.00341 0.00000 -0.03166
Rh5 -0.00001 0.00000 -0.00275
Rh6 0.00000 0.00000 -0.00020
Rh7 -0.00001 0.00000 0.00029
Rh8 0.00000 0.00000 0.00090
Rh9 -0.00001 0.00000 -0.00186
Rh10 0.00000 0.00000 -0.00007
Rh11 0.00000 0.00000 0.00063
Rh12 0.00000 0.00000 0.00048
Rh13 0.00000 0.00000 -0.00041
Rh14 0.00000 0.00000 0.00008
Rh15 0.00001 0.00000 -0.00014
Rh16 -0.00018 0.00000 -0.00958
Rh17 0.00000 0.00000 0.00038
Rh18 -0.00021 0.00000 0.00889
Rh19 0.00017 0.00000 0.00268
Rh20 0.00000 0.00000 -0.00090
Rh21 0.00064 0.00000 -0.03167
Rh22 0.00000 0.00000 0.00041
Rh23 0.00000 0.00000 0.00029
Rh24 0.00000 0.00000 -0.00137
Rh25 0.00001 0.00000 -0.00186
Rh26 0.00000 0.00000 -0.00007
Rh27 0.00000 0.00000 -0.00021
Rh28 -0.00001 0.00000 0.00048
Rh29 0.00000 0.00000 0.00023
Rh30 0.00000 0.00000 0.00007
Rh31 0.00000 0.00000 0.00052
Rh32 -0.00001 0.00000 -0.00015
Au1 -0.00001 0.00000 0.00099
Au2 -0.00002 0.00000 -0.00095
Au3 -0.00040 0.00000 -0.01041
Au4 -0.00009 0.00000 0.00129
Au5 0.00000 0.00000 -0.00067
Au6 0.00000 0.00000 -0.00188
Au7 0.00000 0.00000 -0.00071
Au8 0.00040 0.00000 -0.01040
Au9 0.00001 0.00000 -0.00095
Au10 0.00010 0.00000 -0.00402
Au11 0.00000 0.00000 -0.00067
Au12 0.00000 0.00000 -0.00170

Ge2 moved by 0.00121 0.00000 0.01495
Ge1 0.00071 0.00000 0.02614
Ge2 -0.00601 0.00001 -0.11592
Ge3 0.00000 0.00000 0.00040
Ge4 0.00017 0.00000 0.00275
Rh1 0.00008 0.00000 0.00082
Rh2 0.00223 0.00000 0.02123
Rh3 -0.00005 0.00000 -0.00501
Rh4 0.00181 0.00000 0.02664
Rh5 0.00044 0.00000 0.01950
Rh6 0.00000 0.00000 0.00101
Rh7 0.00000 0.00000 0.00055
Rh8 0.00000 0.00000 0.00089
Rh9 0.00000 0.00000 -0.00228
Rh10 0.00000 0.00000 -0.00040
Rh11 -0.00001 0.00000 0.00057
Rh12 0.00000 0.00000 0.00032
Rh13 0.00000 0.00000 -0.00076
Rh14 0.00000 0.00000 0.00014
Rh15 -0.00004 0.00000 0.00048
Rh16 0.00262 0.00000 -0.01742
Rh17 -0.00007 0.00000 0.00082
Rh18 0.00003 0.00000 -0.00052
Rh19 -0.00100 0.00000 0.02122
Rh20 0.00002 0.00000 0.00007
Rh21 -0.00091 0.00000 0.02664
Rh22 -0.00001 0.00000 -0.00021
Rh23 -0.00001 0.00000 0.00055
Rh24 -0.00001 0.00000 -0.00150
Rh25 0.00000 0.00000 -0.00228
Rh26 0.00001 0.00000 -0.00040
Rh27 0.00000 0.00000 -0.00037
Rh28 0.00000 0.00000 0.00032
Rh29 0.00000 0.00000 0.00029
Rh30 0.00001 0.00000 0.00014
Rh31 0.00000 0.00000 0.00067
Rh32 0.00002 0.00000 0.00048
Au1 0.00000 0.00000 0.00108
Au2 0.00000 0.00000 -0.00062
Au3 -0.00003 0.00000 0.00031
Au4 0.00001 0.00000 0.00272
Au5 0.00000 0.00000 -0.00057
Au6 0.00000 0.00000 -0.00177
Au7 0.00000 0.00000 -0.00087
Au8 -0.00003 0.00000 0.00031
Au9 0.00000 0.00000 -0.00061
Au10 -0.00001 0.00000 -0.00313
Au11 0.00000 0.00000 -0.00057
Au12 0.00000 0.00000 -0.00185

Ge2 moved by -0.00121 0.00000 -0.01495
Ge1 -0.00075 0.00000 -0.01655
Ge2 0.00606 -0.00001 0.11626
Ge3 0.00000 0.00000 0.00047
Ge4 -0.00017 0.00000 -0.00064
Rh1 -0.00008 0.00000 -0.00105
Rh2 -0.00194 0.00000 -0.01952
Rh3 0.00005 0.00000 0.00266
Rh4 -0.00216 0.00000 -0.02528
Rh5 -0.00042 0.00000 -0.01875
Rh6 0.00000 0.00000 -0.00104
Rh7 0.00000 0.00000 0.00010
Rh8 0.00000 0.00000 0.00075
Rh9 0.00000 0.00000 -0.00203
Rh10 0.00000 0.00000 0.00013
Rh11 0.00001 0.00000 0.00072
Rh12 0.00000 0.00000 0.00028
Rh13 0.00000 0.00000 -0.00005
Rh14 0.00000 0.00000 -0.00001
Rh15 0.00004 0.00000 -0.00037
Rh16 -0.00260 0.00000 0.01862
Rh17 0.00007 0.00000 -0.00105
Rh18 -0.00002 0.00000 0.00016
Rh19 0.00097 0.00000 -0.01953
Rh20 -0.00002 0.00000 -0.00067
Rh21 0.00093 0.00000 -0.02527
Rh22 0.00000 0.00000 0.00061
Rh23 0.00001 0.00000 0.00010
Rh24 0.00001 0.00000 -0.00109
Rh25 0.00001 0.00000 -0.00203
Rh26 -0.00001 0.00000 0.00013
Rh27 0.00000 0.00000 -0.00007
Rh28 0.00000 0.00000 0.00028
Rh29 0.00000 0.00000 0.00008
Rh30 0.00000 0.00000 -0.00001
Rh31 0.00000 0.00000 0.00043
Rh32 -0.00002 0.00000 -0.00037
Au1 0.00000 0.00000 0.00123
Au2 0.00000 0.00000 -0.00049
Au3 0.00003 0.00000 -0.00055
Au4 -0.00001 0.00000 0.00351
Au5 0.00000 0.00000 -0.00069
Au6 0.00000 0.00000 -0.00173
Au7 0.00000 0.00000 -0.00101
Au8 0.00003 0.00000 -0.00055
Au9 0.00000 0.00000 -0.00049
Au10 0.00001 0.00000 -0.00316
Au11 0.00000 0.00000 -0.00069
Au12 0.00000 0.00000 -0.00182

Ge3 moved by 0.00121 0.00000 0.01495
Ge1 -0.00001 0.00000 0.00545
Ge2 0.00000 0.00000 -0.00020
Ge3 -0.00640 0.00001 -0.11043
Ge4 0.00000 0.00000 0.00130
Rh1 0.00000 0.00000 -0.00017
Rh2 -0.00001 0.00000 0.00017
Rh3 -0.00001 0.00000 -0.00111
Rh4 -0.00001 0.00000 0.00142
Rh5 0.00000 0.00000 0.00010
Rh6 0.00000 0.00000 -0.00027
Rh7 -0.00002 0.00000 0.00036
Rh8 0.00032 0.00000 0.02397
Rh9 0.00336 0.00000 0.03204
Rh10 0.00000 0.00000 -0.00018
Rh11 -0.00003 0.00000 -0.00369
Rh12 0.00168 0.00000 0.01951
Rh13 0.00000 0.00000 0.00092
Rh14 0.00015 0.00000 -0.00056
Rh15 0.00000 0.00000 0.00024
Rh16 0.00000 0.00000 0.00067
Rh17 0.00000 0.00000 -0.00017
Rh18 -0.00002 0.00000 -0.00137
Rh19 0.00000 0.00000 0.00017
Rh20 0.00001 0.00000 -0.00022
Rh21 -0.00001 0.00000 0.00142
Rh22 -0.00002 0.00000 -0.00023
Rh23 0.00000 0.00000 0.00036
Rh24 0.00010 0.00000 0.00156
Rh25 -0.00119 0.00000 0.03203
Rh26 0.00000 0.00000 -0.00018
Rh27 -0.00004 0.00000 0.00146
Rh28 -0.00098 0.00000 0.01951
Rh29 0.00003 0.00000 -0.00004
Rh30 0.00004 0.00000 -0.00056
Rh31 0.00270 0.00000 -0.02742
Rh32 0.00001 0.00000 0.00024
Au1 -0.00001 0.00000 0.00061
Au2 -0.00002 0.00000 -0.00070
Au3 0.00000 0.00000 0.00009
Au4 -0.00002 0.00000 0.00266
Au5 0.00000 0.00000 -0.00022
Au6 0.00016 0.00000 0.00585
Au7 0.00001 0.00000 -0.00026
Au8 -0.00002 0.00000 0.00009
Au9 0.00002 0.00000 -0.00070
Au10 0.00002 0.00000 -0.00267
Au11 0.00005 0.00000 -0.00022
Au12 0.00012 0.00000 -0.00060

Ge3 moved by -0.00121 0.00000 -0.01495
Ge1 0.00000 0.00000 0.00453
Ge2 0.00000 0.00000 -0.00014
Ge3 0.00633 -0.00001 0.11084
Ge4 -0.00001 0.00000 0.00072
Rh1 0.00000 0.00000 -0.00009
Rh2 0.00001 0.00000 0.00038
Rh3 0.00001 0.00000 -0.00114
Rh4 0.00000 0.00000 0.00135
Rh5 0.00000 0.00000 0.00027
Rh6 0.00000 0.00000 0.00021
Rh7 0.00002 0.00000 0.00029
Rh8 -0.00034 0.00000 -0.02271
Rh9 -0.00295 0.00000 -0.03481
Rh10 0.00000 0.00000 -0.00009
Rh11 0.00004 0.00000 0.00501
Rh12 -0.00198 0.00000 -0.02013
Rh13 0.00000 0.00000 -0.00172
Rh14 -0.00015 0.00000 0.00071
Rh15 0.00000 0.00000 -0.00012
Rh16 0.00000 0.00000 0.00062
Rh17 0.00000 0.00000 -0.00009
Rh18 0.00002 0.00000 0.00115
Rh19 0.00000 0.00000 0.00038
Rh20 -0.00001 0.00000 -0.00040
Rh21 0.00000 0.00000 0.00135
Rh22 0.00002 0.00000 0.00065
Rh23 0.00000 0.00000 0.00029
Rh24 -0.00011 0.00000 -0.00435
Rh25 0.00117 0.00000 -0.03482
Rh26 0.00000 0.00000 -0.00009
Rh27 0.00004 0.00000 -0.00188
Rh28 0.00100 0.00000 -0.02012
Rh29 -0.00003 0.00000 0.00040
Rh30 -0.00004 0.00000 0.00071
Rh31 -0.00273 0.00000 0.02858
Rh32 -0.00001 0.00000 -0.00012
Au1 0.00001 0.00000 0.00171
Au2 0.00002 0.00000 -0.00041
Au3 -0.00001 0.00000 -0.00030
Au4 0.00002 0.00000 0.00357
Au5 -0.00001 0.00000 -0.00101
Au6 -0.00015 0.00000 -0.00915
Au7 -0.00001 0.00000 -0.00160
Au8 0.00001 0.00000 -0.00030
Au9 -0.00002 0.00000 -0.00041
Au10 -0.00002 0.00000 -0.00363
Au11 -0.00004 0.00000 -0.00101
Au12 -0.00011 0.00000 -0.00303

Ge4 moved by 0.00121 0.00000 0.01495
Ge1 0.00001 0.00000 0.00623
Ge2 0.00017 0.00000 0.00144
Ge3 0.00000 0.00000 0.00072
Ge4 -0.00648 0.00001 -0.11246
Rh1 -0.00085 0.00000 0.02529
Rh2 -0.00095 0.00000 0.02144
Rh3 0.00009 0.00000 0.00699
Rh4 -0.00005 0.00000 0.00185
Rh5 0.00273 0.00000 -0.02307
Rh6 0.00000 0.00000 0.00074
Rh7 0.00001 0.00000 0.00019
Rh8 0.00001 0.00000 0.00100
Rh9 0.00000 0.00000 -0.00220
Rh10 -0.00003 0.00000 0.00014
Rh11 -0.00002 0.00000 0.00042
Rh12 0.00000 0.00000 0.00021
Rh13 0.00003 0.00000 -0.00050
Rh14 0.00001 0.00000 0.00022
Rh15 0.00002 0.00000 -0.00117
Rh16 0.00037 0.00000 0.01630
Rh17 0.00268 0.00000 0.02530
Rh18 0.00000 0.00000 -0.00308
Rh19 0.00171 0.00000 0.02144
Rh20 0.00043 0.00000 0.02223
Rh21 0.00003 0.00000 0.00184
Rh22 -0.00007 0.00000 -0.00323
Rh23 0.00000 0.00000 0.00019
Rh24 0.00000 0.00000 -0.00137
Rh25 0.00000 0.00000 -0.00220
Rh26 -0.00002 0.00000 0.00013
Rh27 -0.00001 0.00000 -0.00052
Rh28 -0.00002 0.00000 0.00021
Rh29 0.00002 0.00000 0.00116
Rh30 -0.00001 0.00000 0.00022
Rh31 0.00000 0.00000 0.00049
Rh32 0.00019 0.00000 -0.00117
Au1 0.00000 0.00000 0.00107
Au2 0.00000 0.00000 -0.00057
Au3 0.00000 0.00000 0.00015
Au4 0.00000 0.00000 0.00305
Au5 0.00000 0.00000 -0.00062
Au6 0.00000 0.00000 -0.00177
Au7 0.00000 0.00000 -0.00088
Au8 -0.00001 0.00000 0.00015
Au9 0.00000 0.00000 -0.00057
Au10 0.00000 0.00000 -0.00296
Au11 0.00000 0.00000 -0.00062
Au12 0.00000 0.00000 -0.00185

Ge4 moved by -0.00121 0.00000 -0.01495
Ge1 -0.00001 0.00000 0.00372
Ge2 -0.00017 0.00000 -0.00194
Ge3 0.00000 0.00000 0.00014
Ge4 0.00640 -0.00001 0.11386
Rh1 0.00081 0.00000 -0.02411
Rh2 0.00098 0.00000 -0.02197
Rh3 -0.00008 0.00000 -0.00898
Rh4 0.00005 0.00000 0.00090
Rh5 -0.00275 0.00000 0.02336
Rh6 0.00000 0.00000 -0.00081
Rh7 -0.00001 0.00000 0.00047
Rh8 -0.00002 0.00000 0.00064
Rh9 0.00000 0.00000 -0.00210
Rh10 0.00003 0.00000 -0.00041
Rh11 0.00001 0.00000 0.00086
Rh12 0.00000 0.00000 0.00039
Rh13 -0.00002 0.00000 -0.00028
Rh14 -0.00001 0.00000 -0.00009
Rh15 -0.00003 0.00000 0.00126
Rh16 -0.00040 0.00000 -0.01537
Rh17 -0.00230 0.00000 -0.02411
Rh18 0.00000 0.00000 0.00293
Rh19 -0.00199 0.00000 -0.02198
Rh20 -0.00041 0.00000 -0.02259
Rh21 -0.00003 0.00000 0.00090
Rh22 0.00007 0.00000 0.00367
Rh23 0.00000 0.00000 0.00047
Rh24 0.00000 0.00000 -0.00123
Rh25 0.00001 0.00000 -0.00210
Rh26 0.00002 0.00000 -0.00041
Rh27 0.00001 0.00000 0.00008
Rh28 0.00001 0.00000 0.00039
Rh29 -0.00002 0.00000 -0.00080
Rh30 0.00001 0.00000 -0.00009
Rh31 0.00000 0.00000 0.00061
Rh32 -0.00018 0.00000 0.00126
Au1 0.00000 0.00000 0.00125
Au2 0.00000 0.00000 -0.00054
Au3 0.00000 0.00000 -0.00036
Au4 0.00000 0.00000 0.00318
Au5 0.00000 0.00000 -0.00063
Au6 0.00000 0.00000 -0.00173
Au7 0.00000 0.00000 -0.00100
Au8 0.00001 0.00000 -0.00036
Au9 0.00000 0.00000 -0.00054
Au10 0.00000 0.00000 -0.00335
Au11 0.00000 0.00000 -0.00063
Au12 0.00000 0.00000 -0.00182

Rh1 moved by 0.00121 0.00121 0.01490
Ge1 0.00001 -0.00001 0.00447
Ge2 0.00008 -0.00007 0.00080
Ge3 0.00000 0.00000 0.00039
Ge4 -0.00080 0.00229 0.02473
Rh1 -0.01519 -0.01066 -0.16958
Rh2 0.00008 -0.00002 0.00312
Rh3 0.00341 0.00065 0.03607
Rh4 -0.00006 0.00001 0.00107
Rh5 0.00481 -0.00095 0.05963
Rh6 0.00031 -0.00020 0.00160
Rh7 0.00004 0.00002 0.00165
Rh8 -0.00005 0.00002 0.00054
Rh9 -0.00001 0.00000 -0.00205
Rh10 -0.00011 0.00010 -0.00199
Rh11 -0.00001 0.00006 0.00053
Rh12 0.00000 0.00000 0.00090
Rh13 -0.00003 -0.00005 -0.00143
Rh14 -0.00006 -0.00005 -0.00064
Rh15 0.00024 -0.00016 0.00983
Rh16 -0.00011 -0.00008 0.00066
Rh17 0.00611 0.00607 -0.00974
Rh18 0.00001 0.00001 0.00026
Rh19 0.00002 0.00029 -0.00518
Rh20 0.00107 0.00229 0.03573
Rh21 0.00006 0.00002 0.00225
Rh22 -0.00005 0.00031 0.00180
Rh23 -0.00004 -0.00003 0.00021
Rh24 0.00001 0.00000 -0.00126
Rh25 0.00000 0.00000 -0.00242
Rh26 0.00002 0.00013 0.00061
Rh27 0.00007 0.00001 0.00052
Rh28 0.00005 0.00001 0.00023
Rh29 -0.00002 -0.00005 -0.00096
Rh30 0.00003 -0.00001 0.00017
Rh31 0.00001 0.00000 0.00046
Rh32 0.00009 0.00003 0.01313
Au1 0.00000 0.00000 0.00118
Au2 0.00000 0.00000 -0.00056
Au3 0.00000 0.00000 -0.00013
Au4 0.00000 0.00000 0.00312
Au5 0.00000 0.00000 -0.00065
Au6 0.00000 0.00000 -0.00176
Au7 0.00000 0.00000 -0.00093
Au8 0.00001 0.00000 -0.00020
Au9 0.00000 0.00000 -0.00055
Au10 0.00000 0.00000 -0.00311
Au11 0.00000 0.00000 -0.00060
Au12 0.00000 0.00000 -0.00189

Rh1 moved by -0.00121 -0.00121 -0.01490
Ge1 -0.00001 0.00000 0.00549
Ge2 -0.00008 0.00007 -0.00106
Ge3 0.00000 0.00000 0.00047
Ge4 0.00086 -0.00270 -0.02454
Rh1 0.01531 0.01067 0.16850
Rh2 -0.00013 0.00001 -0.00283
Rh3 -0.00295 -0.00067 -0.03584
Rh4 0.00006 -0.00001 0.00167
Rh5 -0.00545 0.00105 -0.06166
Rh6 -0.00030 0.00020 -0.00177
Rh7 -0.00004 -0.00002 -0.00097
Rh8 0.00005 -0.00002 0.00110
Rh9 0.00001 0.00000 -0.00226
Rh10 0.00010 -0.00010 0.00174
Rh11 0.00001 -0.00006 0.00076
Rh12 0.00000 0.00000 -0.00031
Rh13 0.00003 0.00005 0.00065
Rh14 0.00006 0.00004 0.00075
Rh15 -0.00021 0.00018 -0.00913
Rh16 0.00011 0.00008 0.00056
Rh17 -0.00614 -0.00617 0.00946
Rh18 -0.00001 -0.00001 -0.00046
Rh19 -0.00001 -0.00026 0.00593
Rh20 -0.00107 -0.00197 -0.03446
Rh21 -0.00006 -0.00002 0.00049
Rh22 0.00005 -0.00029 -0.00144
Rh23 0.00003 0.00003 0.00049
Rh24 0.00000 0.00000 -0.00131
Rh25 0.00000 0.00000 -0.00188
Rh26 -0.00002 -0.00014 -0.00084
Rh27 -0.00007 -0.00001 -0.00101
Rh28 -0.00005 -0.00002 0.00035
Rh29 0.00002 0.00004 0.00123
Rh30 -0.00002 0.00001 -0.00002
Rh31 -0.00001 0.00000 0.00067
Rh32 -0.00005 0.00002 -0.01269
Au1 0.00000 0.00000 0.00114
Au2 0.00000 0.00000 -0.00054
Au3 0.00000 0.00000 -0.00007
Au4 0.00000 0.00000 0.00311
Au5 0.00000 0.00000 -0.00060
Au6 0.00000 0.00000 -0.00174
Au7 0.00000 0.00000 -0.00095
Au8 -0.00001 0.00000 0.00000
Au9 0.00000 0.00000 -0.00056
Au10 0.00000 0.00000 -0.00319
Au11 0.00000 0.00000 -0.00065
Au12 0.00000 0.00000 -0.00178

Rh2 moved by 0.00121 0.00121 0.01490
Ge1 0.00001 -0.00017 0.00270
Ge2 0.00192 -0.00095 0.01957
Ge3 -0.00001 0.00000 0.00033
Ge4 -0.00099 0.00200 0.02317
Rh1 0.00012 -0.00002 0.00307
Rh2 -0.01463 -0.01408 -0.14027
Rh3 0.00043 -0.00007 0.00428
Rh4 0.00033 0.00061 0.00599
Rh5 0.00491 -0.00033 0.05928
Rh6 -0.00007 0.00002 -0.00171
Rh7 0.00001 0.00002 -0.00004
Rh8 0.00000 -0.00001 0.00065
Rh9 0.00001 0.00000 -0.00212
Rh10 0.00006 -0.00002 0.00076
Rh11 0.00000 0.00001 0.00065
Rh12 0.00000 0.00000 0.00033
Rh13 0.00001 0.00000 0.00013
Rh14 -0.00002 -0.00002 0.00023
Rh15 -0.00005 -0.00005 -0.00059
Rh16 -0.00032 0.00421 0.05901
Rh17 0.00027 0.00000 -0.00576
Rh18 -0.00014 0.00049 0.00525
Rh19 0.00853 0.00857 -0.02107
Rh20 -0.00020 0.00004 -0.00132
Rh21 -0.00020 -0.00030 -0.00489
Rh22 0.00005 0.00000 0.00080
Rh23 -0.00003 -0.00001 0.00034
Rh24 0.00000 0.00002 -0.00129
Rh25 0.00000 0.00000 -0.00212
Rh26 -0.00001 -0.00001 -0.00032
Rh27 0.00000 0.00000 -0.00021
Rh28 0.00001 0.00000 0.00031
Rh29 -0.00002 0.00002 -0.00023
Rh30 0.00003 0.00000 0.00012
Rh31 0.00000 -0.00001 0.00070
Rh32 0.00000 0.00000 0.00015
Au1 0.00000 0.00000 0.00128
Au2 0.00000 0.00000 -0.00064
Au3 0.00002 0.00006 0.00064
Au4 0.00000 0.00000 0.00320
Au5 0.00000 0.00000 -0.00073
Au6 0.00000 0.00000 -0.00173
Au7 0.00000 0.00000 -0.00095
Au8 -0.00003 -0.00001 -0.00058
Au9 0.00000 0.00000 -0.00053
Au10 0.00000 0.00000 -0.00342
Au11 0.00000 0.00000 -0.00061
Au12 0.00000 0.00000 -0.00179

Rh2 moved by -0.00121 -0.00121 -0.01490
Ge1 -0.00001 0.00017 0.00738
Ge2 -0.00224 0.00099 -0.02105
Ge3 0.00001 0.00000 0.00054
Ge4 0.00094 -0.00170 -0.02011
Rh1 -0.00009 0.00001 -0.00289
Rh2 0.01425 0.01448 0.14095
Rh3 -0.00043 0.00007 -0.00656
Rh4 -0.00031 -0.00064 -0.00354
Rh5 -0.00422 0.00027 -0.05640
Rh6 0.00007 -0.00002 0.00171
Rh7 -0.00001 -0.00002 0.00071
Rh8 0.00000 0.00001 0.00101
Rh9 -0.00001 0.00000 -0.00218
Rh10 -0.00005 0.00002 -0.00098
Rh11 0.00000 -0.00001 0.00065
Rh12 0.00000 0.00000 0.00027
Rh13 -0.00001 0.00000 -0.00095
Rh14 0.00002 0.00002 -0.00011
Rh15 0.00003 0.00005 0.00055
Rh16 0.00038 -0.00488 -0.06052
Rh17 -0.00028 -0.00002 0.00535
Rh18 0.00014 -0.00051 -0.00550
Rh19 -0.00858 -0.00853 0.02170
Rh20 0.00020 -0.00004 0.00065
Rh21 0.00021 0.00033 0.00785
Rh22 -0.00005 0.00000 -0.00038
Rh23 0.00003 0.00001 0.00029
Rh24 0.00000 -0.00002 -0.00132
Rh25 0.00000 0.00000 -0.00217
Rh26 0.00001 0.00001 0.00001
Rh27 0.00000 0.00000 -0.00024
Rh28 -0.00001 0.00000 0.00029
Rh29 0.00002 -0.00002 0.00059
Rh30 -0.00003 0.00000 0.00003
Rh31 0.00000 0.00000 0.00041
Rh32 0.00000 0.00000 0.00003
Au1 0.00000 0.00000 0.00103
Au2 0.00000 0.00000 -0.00047
Au3 -0.00002 -0.00006 -0.00081
Au4 0.00000 0.00000 0.00303
Au5 0.00000 0.00000 -0.00052
Au6 0.00000 0.00000 -0.00177
Au7 0.00000 0.00000 -0.00092
Au8 0.00003 0.00001 0.00036
Au9 0.00000 0.00000 -0.00058
Au10 0.00000 0.00000 -0.00290
Au11 0.00000 0.00000 -0.00064
Au12 0.00000 0.00000 -0.00189

Rh3 moved by 0.00121 0.00000 0.01495
Ge1 -0.00001 0.00000 0.00407
Ge2 -0.00005 0.00000 -0.00403
Ge3 -0.00001 0.00000 0.00044
Ge4 0.00007 0.00000 0.00878
Rh1 0.00297 0.00000 0.03467
Rh2 0.00043 0.00000 0.00574
Rh3 -0.01352 0.00002 -0.21018
Rh4 0.00004 0.00000 0.00158
Rh5 -0.00016 0.00000 0.01963
Rh6 -0.00008 0.00000 0.01275
Rh7 -0.00009 0.00000 -0.00066
Rh8 -0.00001 0.00000 0.00062
Rh9 0.00001 0.00000 -0.00226
Rh10 0.00030 0.00000 0.00060
Rh11 -0.00004 0.00000 0.00248
Rh12 -0.00002 0.00000 0.00026
Rh13 0.00000 0.00000 -0.00123
Rh14 -0.00001 0.00000 0.00027
Rh15 0.00352 0.00000 0.04189
Rh16 -0.00001 0.00000 -0.00079
Rh17 0.00066 0.00000 0.03468
Rh18 -0.00001 0.00000 0.00089
Rh19 -0.00007 0.00000 0.00574
Rh20 0.00510 0.00000 -0.00109
Rh21 0.00003 0.00000 0.00158
Rh22 0.00017 0.00000 0.01070
Rh23 0.00003 0.00000 -0.00066
Rh24 0.00000 0.00000 -0.00140
Rh25 0.00001 0.00000 -0.00226
Rh26 -0.00007 0.00000 0.00060
Rh27 0.00004 0.00000 -0.00079
Rh28 0.00001 0.00000 0.00026
Rh29 0.00002 0.00000 0.00057
Rh30 0.00005 0.00000 0.00027
Rh31 0.00000 0.00000 0.00077
Rh32 0.00071 0.00000 0.04187
Au1 0.00000 0.00000 0.00115
Au2 0.00000 0.00000 -0.00055
Au3 0.00000 0.00000 -0.00018
Au4 0.00000 0.00000 0.00309
Au5 0.00000 0.00000 -0.00060
Au6 0.00000 0.00000 -0.00187
Au7 0.00000 0.00000 -0.00094
Au8 0.00001 0.00000 -0.00018
Au9 0.00000 0.00000 -0.00055
Au10 0.00000 0.00000 -0.00324
Au11 0.00000 0.00000 -0.00060
Au12 0.00000 0.00000 -0.00185

Rh3 moved by -0.00121 0.00000 -0.01495
Ge1 0.00001 0.00000 0.00585
Ge2 0.00005 0.00000 0.00363
Ge3 0.00001 0.00000 0.00041
Ge4 -0.00009 0.00000 -0.00718
Rh1 -0.00341 0.00000 -0.03747
Rh2 -0.00044 0.00000 -0.00515
Rh3 0.01352 -0.00002 0.20861
Rh4 -0.00004 0.00000 0.00120
Rh5 0.00011 0.00000 -0.01930
Rh6 0.00011 0.00000 -0.01251
Rh7 0.00009 0.00000 0.00135
Rh8 0.00001 0.00000 0.00107
Rh9 -0.00001 0.00000 -0.00205
Rh10 -0.00028 0.00000 -0.00088
Rh11 0.00004 0.00000 -0.00118
Rh12 0.00002 0.00000 0.00033
Rh13 0.00000 0.00000 0.00037
Rh14 0.00001 0.00000 -0.00014
Rh15 -0.00307 0.00000 -0.03962
Rh16 0.00001 0.00000 0.00204
Rh17 -0.00064 0.00000 -0.03746
Rh18 0.00001 0.00000 -0.00106
Rh19 0.00008 0.00000 -0.00515
Rh20 -0.00511 0.00000 0.00043
Rh21 -0.00003 0.00000 0.00120
Rh22 -0.00015 0.00000 -0.00995
Rh23 -0.00003 0.00000 0.00135
Rh24 0.00000 0.00000 -0.00117
Rh25 0.00000 0.00000 -0.00205
Rh26 0.00008 0.00000 -0.00088
Rh27 -0.00003 0.00000 0.00025
Rh28 -0.00001 0.00000 0.00034
Rh29 -0.00002 0.00000 -0.00021
Rh30 -0.00005 0.00000 -0.00015
Rh31 0.00000 0.00000 0.00034
Rh32 -0.00074 0.00000 -0.03963
Au1 0.00000 0.00000 0.00117
Au2 0.00000 0.00000 -0.00056
Au3 0.00000 0.00000 -0.00002
Au4 0.00000 0.00000 0.00314
Au5 0.00000 0.00000 -0.00065
Au6 0.00000 0.00000 -0.00163
Au7 0.00000 0.00000 -0.00094
Au8 -0.00001 0.00000 -0.00002
Au9 0.00000 0.00000 -0.00056
Au10 0.00000 0.00000 -0.00306
Au11 0.00000 0.00000 -0.00066
Au12 0.00001 0.00000 -0.00182

Rh4 moved by 0.00121 0.00121 0.01490
Ge1 0.00337 -0.00062 0.03779
Ge2 0.00216 -0.00093 0.02648
Ge3 0.00000 0.00000 0.00047
Ge4 -0.00005 0.00002 0.00139
Rh1 -0.00006 0.00001 -0.00043
Rh2 0.00031 0.00064 0.00518
Rh3 0.00004 0.00003 -0.00094
Rh4 -0.01313 -0.01804 -0.15455
Rh5 -0.00009 -0.00017 0.00045
Rh6 -0.00001 -0.00001 -0.00003
Rh7 0.00000 0.00000 0.00036
Rh8 0.00001 -0.00001 0.00092
Rh9 0.00000 0.00001 -0.00215
Rh10 0.00002 0.00000 -0.00030
Rh11 -0.00001 0.00000 0.00066
Rh12 0.00001 0.00000 0.00038
Rh13 0.00001 0.00000 -0.00043
Rh14 0.00000 0.00000 0.00016
Rh15 0.00001 0.00000 0.00018
Rh16 -0.00081 0.00630 0.06578
Rh17 0.00002 0.00006 0.00076
Rh18 -0.00108 0.00346 0.03915
Rh19 -0.00032 -0.00021 -0.00616
Rh20 -0.00002 0.00000 -0.00046
Rh21 0.00937 0.00935 -0.00775
Rh22 0.00000 0.00001 0.00035
Rh23 0.00000 0.00000 0.00030
Rh24 -0.00001 0.00001 -0.00130
Rh25 0.00001 0.00001 -0.00198
Rh26 0.00000 -0.00001 0.00002
Rh27 0.00000 0.00000 -0.00031
Rh28 -0.00001 0.00000 0.00013
Rh29 -0.00002 0.00000 0.00022
Rh30 0.00001 0.00000 0.00003
Rh31 0.00000 0.00000 0.00038
Rh32 -0.00001 0.00000 -0.00033
Au1 -0.00001 0.00001 0.00112
Au2 -0.00001 -0.00001 -0.00054
Au3 0.00023 0.00007 -0.00046
Au4 -0.00002 0.00005 0.00366
Au5 0.00000 0.00000 -0.00056
Au6 0.00000 0.00000 -0.00174
Au7 0.00001 -0.00001 -0.00095
Au8 0.00005 -0.00002 0.00030
Au9 0.00001 0.00002 -0.00042
Au10 0.00002 -0.00001 -0.00220
Au11 -0.00001 0.00000 -0.00072
Au12 0.00001 0.00000 -0.00191

Rh4 moved by -0.00121 -0.00121 -0.01490
Ge1 -0.00394 0.00067 -0.02980
Ge2 -0.00179 0.00088 -0.02528
Ge3 0.00000 0.00001 0.00040
Ge4 0.00005 -0.00003 0.00044
Rh1 0.00006 -0.00001 0.00017
Rh2 -0.00032 -0.00060 -0.00436
Rh3 -0.00003 -0.00003 -0.00132
Rh4 0.01326 0.01783 0.15702
Rh5 0.00008 0.00016 0.00002
Rh6 0.00001 0.00001 -0.00003
Rh7 0.00000 0.00000 0.00028
Rh8 -0.00001 0.00001 0.00073
Rh9 0.00000 -0.00001 -0.00215
Rh10 -0.00001 0.00000 0.00003
Rh11 0.00001 0.00000 0.00062
Rh12 -0.00001 0.00000 0.00023
Rh13 -0.00001 0.00000 -0.00033
Rh14 0.00000 0.00000 -0.00003
Rh15 -0.00002 0.00000 -0.00005
Rh16 0.00078 -0.00561 -0.06169
Rh17 -0.00002 -0.00006 -0.00100
Rh18 0.00119 -0.00390 -0.04158
Rh19 0.00030 0.00020 0.00658
Rh20 0.00002 0.00000 -0.00016
Rh21 -0.00936 -0.00939 0.01044
Rh22 -0.00001 -0.00001 0.00005
Rh23 0.00000 0.00000 0.00034
Rh24 0.00001 -0.00001 -0.00130
Rh25 0.00000 -0.00001 -0.00232
Rh26 0.00000 0.00001 -0.00030
Rh27 0.00000 0.00000 -0.00012
Rh28 0.00001 -0.00001 0.00047
Rh29 0.00002 0.00000 0.00014
Rh30 -0.00001 0.00000 0.00011
Rh31 0.00000 0.00000 0.00072
Rh32 0.00001 0.00000 0.00046
Au1 0.00001 -0.00001 0.00119
Au2 0.00001 0.00001 -0.00055
Au3 -0.00023 -0.00009 0.00024
Au4 0.00001 -0.00005 0.00251
Au5 0.00000 0.00000 -0.00070
Au6 0.00000 0.00000 -0.00176
Au7 -0.00001 0.00001 -0.00092
Au8 -0.00005 0.00003 -0.00036
Au9 -0.00001 -0.00002 -0.00067
Au10 -0.00002 0.00002 -0.00409
Au11 0.00000 0.00000 -0.00054
Au12 0.00000 0.00000 -0.00177

Rh5 moved by 0.00121 0.00000 0.01495
Ge1 0.00001 0.00000 0.00789
Ge2 0.00042 0.00000 0.01883
Ge3 0.00000 0.00000 0.00034
Ge4 0.00275 0.00000 -0.02216
Rh1 0.00542 0.00000 0.06187
Rh2 0.00428 0.00000 0.05724
Rh3 -0.00012 0.00000 0.01841
Rh4 -0.00008 0.00000 0.00154
Rh5 -0.01214 0.00002 -0.28101
Rh6 0.00008 0.00000 -0.00153
Rh7 0.00001 0.00000 0.00044
Rh8 -0.00001 0.00000 0.00110
Rh9 0.00000 0.00000 -0.00196
Rh10 -0.00004 0.00000 -0.00087
Rh11 -0.00001 0.00000 0.00080
Rh12 0.00001 0.00000 0.00014
Rh13 -0.00002 0.00000 -0.00014
Rh14 0.00002 0.00000 0.00012
Rh15 0.00026 0.00000 -0.00049
Rh16 0.00037 0.00000 0.02171
Rh17 -0.00107 0.00000 0.06185
Rh18 -0.00001 0.00000 -0.00285
Rh19 -0.00028 0.00000 0.05726
Rh20 0.00032 0.00000 0.00853
Rh21 -0.00017 0.00000 0.00154
Rh22 0.00003 0.00000 0.00112
Rh23 0.00002 0.00000 0.00044
Rh24 -0.00001 0.00000 -0.00129
Rh25 0.00001 0.00000 -0.00196
Rh26 0.00000 0.00000 -0.00087
Rh27 -0.00001 0.00000 -0.00102
Rh28 -0.00001 0.00000 0.00014
Rh29 -0.00001 0.00000 0.00114
Rh30 0.00000 0.00000 0.00012
Rh31 0.00000 0.00000 0.00031
Rh32 0.00001 0.00000 -0.00049
Au1 0.00000 0.00000 0.00116
Au2 0.00000 0.00000 -0.00053
Au3 -0.00002 0.00000 -0.00025
Au4 0.00000 0.00000 0.00308
Au5 0.00000 0.00000 -0.00061
Au6 0.00000 0.00000 -0.00172
Au7 0.00000 0.00000 -0.00098
Au8 0.00000 0.00000 -0.00025
Au9 0.00000 0.00000 -0.00053
Au10 0.00000 0.00000 -0.00323
Au11 0.00000 0.00000 -0.00061
Au12 0.00000 0.00000 -0.00183

Rh5 moved by -0.00121 0.00000 -0.01495
Ge1 -0.00001 0.00000 0.00205
Ge2 -0.00045 0.00000 -0.01942
Ge3 0.00000 0.00000 0.00052
Ge4 -0.00273 0.00000 0.02426
Rh1 -0.00486 0.00000 -0.05980
Rh2 -0.00488 0.00000 -0.05882
Rh3 0.00015 0.00000 -0.02052
Rh4 0.00008 0.00000 0.00110
Rh5 0.01214 -0.00002 0.28126
Rh6 -0.00008 0.00000 0.00164
Rh7 -0.00001 0.00000 0.00025
Rh8 0.00000 0.00000 0.00056
Rh9 0.00000 0.00000 -0.00235
Rh10 0.00004 0.00000 0.00058
Rh11 0.00001 0.00000 0.00047
Rh12 -0.00001 0.00000 0.00046
Rh13 0.00003 0.00000 -0.00070
Rh14 -0.00002 0.00000 0.00001
Rh15 -0.00025 0.00000 0.00053
Rh16 -0.00041 0.00000 -0.02092
Rh17 0.00099 0.00000 -0.05982
Rh18 0.00001 0.00000 0.00267
Rh19 0.00038 0.00000 -0.05880
Rh20 -0.00030 0.00000 -0.00864
Rh21 0.00017 0.00000 0.00110
Rh22 -0.00003 0.00000 -0.00074
Rh23 -0.00002 0.00000 0.00025
Rh24 0.00001 0.00000 -0.00133
Rh25 0.00000 0.00000 -0.00235
Rh26 0.00000 0.00000 0.00058
Rh27 0.00001 0.00000 0.00055
Rh28 0.00001 0.00000 0.00046
Rh29 0.00001 0.00000 -0.00079
Rh30 0.00000 0.00000 0.00001
Rh31 0.00000 0.00000 0.00084
Rh32 -0.00001 0.00000 0.00053
Au1 0.00000 0.00000 0.00116
Au2 0.00000 0.00000 -0.00057
Au3 0.00002 0.00000 0.00004
Au4 0.00000 0.00000 0.00315
Au5 0.00000 0.00000 -0.00065
Au6 0.00000 0.00000 -0.00178
Au7 0.00000 0.00000 -0.00091
Au8 0.00000 0.00000 0.00004
Au9 0.00000 0.00000 -0.00057
Au10 0.00000 0.00000 -0.00308
Au11 0.00000 0.00000 -0.00065
Au12 0.00000 0.00000 -0.00184

Rh6 moved by 0.00121 0.00000 0.01495
Ge1 0.00000 0.00000 0.00515
Ge2 0.00000 0.00000 0.00085
Ge3 0.00000 0.00000 0.00019
Ge4 0.00000 0.00000 0.00179
Rh1 0.00030 0.00000 0.00158
Rh2 -0.00006 0.00000 -0.00143
Rh3 -0.00010 0.00000 0.01133
Rh4 -0.00001 0.00000 0.00138
Rh5 0.00009 0.00000 -0.00140
Rh6 -0.01331 0.00002 -0.21185
Rh7 0.00036 0.00000 0.00097
Rh8 -0.00005 0.00000 0.00162
Rh9 0.00003 0.00000 -0.00226
Rh10 0.00329 0.00000 0.04066
Rh11 0.00005 0.00000 -0.00115
Rh12 0.00001 0.00000 0.00105
Rh13 -0.00020 0.00000 0.01090
Rh14 -0.00005 0.00000 -0.00063
Rh15 0.00305 0.00000 0.03911
Rh16 0.00001 0.00000 0.00088
Rh17 -0.00021 0.00000 0.00158
Rh18 0.00001 0.00000 -0.00042
Rh19 0.00002 0.00000 -0.00143
Rh20 0.00025 0.00000 0.01123
Rh21 -0.00001 0.00000 0.00138
Rh22 0.00449 0.00000 0.00233
Rh23 -0.00012 0.00000 0.00097
Rh24 0.00005 0.00000 -0.00174
Rh25 -0.00003 0.00000 -0.00226
Rh26 0.00090 0.00000 0.04065
Rh27 0.00008 0.00000 0.00074
Rh28 0.00004 0.00000 0.00105
Rh29 0.00026 0.00000 0.01444
Rh30 -0.00007 0.00000 -0.00063
Rh31 -0.00003 0.00000 0.00028
Rh32 0.00098 0.00000 0.03912
Au1 0.00000 0.00000 0.00114
Au2 0.00000 0.00000 -0.00053
Au3 0.00000 0.00000 -0.00010
Au4 0.00000 0.00000 0.00307
Au5 0.00000 0.00000 -0.00065
Au6 0.00000 0.00000 -0.00174
Au7 0.00000 0.00000 -0.00096
Au8 0.00000 0.00000 -0.00010
Au9 0.00000 0.00000 -0.00053
Au10 0.00000 0.00000 -0.00310
Au11 0.00000 0.00000 -0.00065
Au12 0.00000 0.00000 -0.00188

Rh6 moved by -0.00121 0.00000 -0.01495
Ge1 0.00000 0.00000 0.00481
Ge2 0.00000 0.00000 -0.00120
Ge3 0.00000 0.00000 0.00068
Ge4 0.00000 0.00000 0.00024
Rh1 -0.00032 0.00000 -0.00181
Rh2 0.00007 0.00000 0.00200
Rh3 0.00008 0.00000 -0.01393
Rh4 0.00001 0.00000 0.00138
Rh5 -0.00008 0.00000 0.00177
Rh6 0.01330 -0.00002 0.21184
Rh7 -0.00034 0.00000 -0.00035
Rh8 0.00005 0.00000 0.00002
Rh9 -0.00003 0.00000 -0.00205
Rh10 -0.00289 0.00000 -0.03835
Rh11 -0.00005 0.00000 0.00244
Rh12 -0.00002 0.00000 -0.00049
Rh13 0.00022 0.00000 -0.01143
Rh14 0.00006 0.00000 0.00079
Rh15 -0.00346 0.00000 -0.04150
Rh16 -0.00001 0.00000 0.00041
Rh17 0.00020 0.00000 -0.00181
Rh18 -0.00001 0.00000 0.00022
Rh19 -0.00002 0.00000 0.00200
Rh20 -0.00028 0.00000 -0.01217
Rh21 0.00001 0.00000 0.00138
Rh22 -0.00447 0.00000 -0.00197
Rh23 0.00013 0.00000 -0.00035
Rh24 -0.00005 0.00000 -0.00083
Rh25 0.00003 0.00000 -0.00205
Rh26 -0.00092 0.00000 -0.03836
Rh27 -0.00008 0.00000 -0.00122
Rh28 -0.00004 0.00000 -0.00049
Rh29 -0.00024 0.00000 -0.01389
Rh30 0.00007 0.00000 0.00079
Rh31 0.00003 0.00000 0.00087
Rh32 -0.00095 0.00000 -0.04148
Au1 0.00000 0.00000 0.00118
Au2 0.00000 0.00000 -0.00057
Au3 0.00000 0.00000 -0.00011
Au4 0.00000 0.00000 0.00316
Au5 0.00000 0.00000 -0.00061
Au6 0.00000 0.00000 -0.00175
Au7 0.00000 0.00000 -0.00092
Au8 0.00000 0.00000 -0.00011
Au9 0.00000 0.00000 -0.00057
Au10 0.00000 0.00000 -0.00320
Au11 0.00000 0.00000 -0.00061
Au12 0.00000 0.00000 -0.00179

Rh7 moved by 0.00121 0.00121 0.01490
Ge1 0.00000 0.00000 0.00502
Ge2 0.00000 -0.00001 0.00004
Ge3 -0.00002 0.00000 0.00046
Ge4 0.00000 0.00000 0.00087
Rh1 0.00004 0.00002 0.00116
Rh2 0.00001 0.00002 -0.00010
Rh3 -0.00009 0.00003 -0.00214
Rh4 0.00000 0.00000 0.00142
Rh5 0.00001 0.00002 0.00027
Rh6 0.00034 -0.00012 0.00065
Rh7 -0.01351 -0.01306 -0.21000
Rh8 0.00032 -0.00009 0.00066
Rh9 0.00000 0.00004 -0.00136
Rh10 -0.00017 -0.00022 0.01247
Rh11 0.00345 0.00078 0.04065
Rh12 0.00006 -0.00006 -0.00119
Rh13 0.00327 0.00090 0.04001
Rh14 -0.00013 -0.00011 0.01168
Rh15 0.00006 0.00004 -0.00148
Rh16 -0.00001 0.00001 0.00065
Rh17 -0.00004 -0.00004 -0.00026
Rh18 -0.00001 0.00000 -0.00019
Rh19 -0.00001 -0.00003 0.00031
Rh20 -0.00002 -0.00009 -0.00106
Rh21 0.00000 0.00000 0.00136
Rh22 -0.00012 0.00034 0.00108
Rh23 0.00452 0.00452 0.00113
Rh24 -0.00010 0.00033 -0.00043
Rh25 -0.00003 0.00002 -0.00244
Rh26 0.00014 0.00019 0.01279
Rh27 0.00085 0.00325 0.03957
Rh28 0.00004 0.00014 0.00064
Rh29 0.00087 0.00307 0.03776
Rh30 0.00020 0.00018 0.01547
Rh31 0.00000 -0.00011 -0.00014
Rh32 0.00005 0.00004 0.00059
Au1 0.00000 0.00000 0.00115
Au2 0.00000 0.00000 -0.00059
Au3 0.00000 0.00000 -0.00012
Au4 0.00000 0.00000 0.00310
Au5 0.00000 0.00000 -0.00069
Au6 0.00000 -0.00001 -0.00179
Au7 0.00000 0.00000 -0.00097
Au8 0.00000 0.00000 -0.00013
Au9 0.00000 0.00000 -0.00050
Au10 0.00000 0.00000 -0.00313
Au11 0.00000 0.00001 -0.00052
Au12 0.00000 0.00001 -0.00175

Rh7 moved by -0.00121 -0.00121 -0.01490
Ge1 -0.00001 0.00000 0.00495
Ge2 0.00000 0.00001 -0.00041
Ge3 0.00002 0.00000 0.00040
Ge4 -0.00001 0.00000 0.00115
Rh1 -0.00004 -0.00002 -0.00145
Rh2 -0.00001 -0.00002 0.00066
Rh3 0.00010 -0.00003 -0.00014
Rh4 0.00000 0.00000 0.00134
Rh5 -0.00001 -0.00002 0.00008
Rh6 -0.00036 0.00012 -0.00066
Rh7 0.01353 0.01307 0.21078
Rh8 -0.00032 0.00011 0.00104
Rh9 0.00000 -0.00004 -0.00295
Rh10 0.00015 0.00020 -0.01313
Rh11 -0.00303 -0.00081 -0.03703
Rh12 -0.00007 0.00006 0.00175
Rh13 -0.00370 -0.00088 -0.04323
Rh14 0.00015 0.00012 -0.01137
Rh15 -0.00006 -0.00003 0.00162
Rh16 0.00001 -0.00001 0.00065
Rh17 0.00003 0.00003 0.00002
Rh18 0.00001 0.00000 -0.00003
Rh19 0.00001 0.00003 0.00026
Rh20 0.00003 0.00010 0.00044
Rh21 0.00000 0.00000 0.00141
Rh22 0.00013 -0.00036 -0.00056
Rh23 -0.00452 -0.00452 -0.00046
Rh24 0.00011 -0.00032 -0.00218
Rh25 0.00003 -0.00002 -0.00187
Rh26 -0.00017 -0.00021 -0.01335
Rh27 -0.00087 -0.00284 -0.03748
Rh28 -0.00004 -0.00015 -0.00005
Rh29 -0.00085 -0.00349 -0.03992
Rh30 -0.00017 -0.00016 -0.01507
Rh31 0.00001 0.00011 0.00127
Rh32 -0.00005 -0.00004 -0.00049
Au1 0.00000 0.00000 0.00117
Au2 0.00000 0.00000 -0.00052
Au3 0.00000 0.00000 -0.00008
Au4 0.00000 0.00000 0.00313
Au5 0.00000 0.00001 -0.00056
Au6 0.00001 0.00001 -0.00170
Au7 0.00000 0.00000 -0.00090
Au8 0.00000 0.00000 -0.00008
Au9 0.00000 0.00000 -0.00061
Au10 0.00000 0.00000 -0.00317
Au11 0.00000 -0.00001 -0.00073
Au12 0.00000 -0.00001 -0.00193

Rh8 moved by 0.00121 0.00000 0.01495
Ge1 -0.00001 0.00000 0.00490
Ge2 0.00000 0.00000 -0.00012
Ge3 0.00034 0.00000 0.02391
Ge4 0.00001 0.00000 0.00120
Rh1 -0.00005 0.00000 -0.00044
Rh2 0.00000 0.00000 0.00011
Rh3 -0.00001 0.00000 -0.00137
Rh4 0.00000 0.00000 0.00148
Rh5 -0.00001 0.00000 0.00045
Rh6 -0.00005 0.00000 0.00079
Rh7 0.00031 0.00000 0.00020
Rh8 -0.01373 0.00002 -0.22077
Rh9 -0.00002 0.00000 -0.00384
Rh10 -0.00008 0.00000 -0.00102
Rh11 -0.00011 0.00000 0.01380
Rh12 0.00252 0.00000 0.03882
Rh13 0.00004 0.00000 -0.00154
Rh14 0.00331 0.00000 0.04449
Rh15 -0.00002 0.00000 0.00012
Rh16 0.00001 0.00000 0.00069
Rh17 0.00002 0.00000 -0.00044
Rh18 0.00000 0.00000 -0.00024
Rh19 -0.00001 0.00000 0.00011
Rh20 0.00000 0.00000 0.00029
Rh21 -0.00001 0.00000 0.00148
Rh22 0.00004 0.00000 0.00012
Rh23 -0.00010 0.00000 0.00020
Rh24 0.00505 0.00000 -0.00289
Rh25 -0.00020 0.00000 -0.00384
Rh26 -0.00005 0.00000 -0.00102
Rh27 0.00020 0.00000 0.01236
Rh28 0.00110 0.00000 0.03881
Rh29 0.00009 0.00000 0.00145
Rh30 0.00090 0.00000 0.04450
Rh31 0.00045 0.00000 0.01249
Rh32 0.00007 0.00000 0.00012
Au1 0.00000 0.00000 0.00101
Au2 0.00000 0.00000 -0.00065
Au3 -0.00001 0.00000 -0.00008
Au4 0.00000 0.00000 0.00297
Au5 0.00000 0.00000 -0.00066
Au6 0.00000 0.00000 -0.00037
Au7 0.00000 0.00000 -0.00055
Au8 0.00000 0.00000 -0.00008
Au9 0.00000 0.00000 -0.00065
Au10 0.00000 0.00000 -0.00298
Au11 0.00000 0.00000 -0.00066
Au12 -0.00002 0.00000 -0.00265

Rh8 moved by -0.00121 0.00000 -0.01495
Ge1 0.00000 0.00000 0.00507
Ge2 0.00000 0.00000 -0.00026
Ge3 -0.00032 0.00000 -0.02277
Ge4 -0.00002 0.00000 0.00084
Rh1 0.00005 0.00000 0.00013
Rh2 0.00000 0.00000 0.00047
Rh3 0.00001 0.00000 -0.00093
Rh4 -0.00001 0.00000 0.00129
Rh5 0.00000 0.00000 -0.00009
Rh6 0.00005 0.00000 -0.00081
Rh7 -0.00033 0.00000 0.00058
Rh8 0.01386 -0.00002 0.22430
Rh9 0.00002 0.00000 -0.00036
Rh10 0.00008 0.00000 0.00068
Rh11 0.00010 0.00000 -0.01304
Rh12 -0.00220 0.00000 -0.03611
Rh13 -0.00003 0.00000 0.00085
Rh14 -0.00375 0.00000 -0.04743
Rh15 0.00002 0.00000 0.00004
Rh16 -0.00001 0.00000 0.00062
Rh17 -0.00002 0.00000 0.00013
Rh18 0.00000 0.00000 0.00003
Rh19 0.00001 0.00000 0.00047
Rh20 0.00000 0.00000 -0.00089
Rh21 0.00001 0.00000 0.00129
Rh22 -0.00004 0.00000 0.00030
Rh23 0.00010 0.00000 0.00058
Rh24 -0.00506 0.00000 0.00011
Rh25 0.00021 0.00000 -0.00036
Rh26 0.00005 0.00000 0.00068
Rh27 -0.00023 0.00000 -0.01295
Rh28 -0.00110 0.00000 -0.03612
Rh29 -0.00008 0.00000 -0.00112
Rh30 -0.00087 0.00000 -0.04742
Rh31 -0.00043 0.00000 -0.01124
Rh32 -0.00007 0.00000 0.00004
Au1 0.00000 0.00000 0.00131
Au2 0.00000 0.00000 -0.00046
Au3 0.00000 0.00000 -0.00013
Au4 0.00000 0.00000 0.00325
Au5 0.00000 0.00000 -0.00060
Au6 0.00000 0.00000 -0.00311
Au7 0.00000 0.00000 -0.00131
Au8 0.00000 0.00000 -0.00013
Au9 0.00000 0.00000 -0.00046
Au10 0.00000 0.00000 -0.00333
Au11 0.00000 0.00000 -0.00060
Au12 0.00002 0.00000 -0.00101

Rh9 moved by 0.00121 0.00121 0.01490
Ge1 0.00001 0.00000 0.00469
Ge2 0.00000 0.00000 -0.00030
Ge3 0.00294 -0.00112 0.03285
Ge4 0.00000 0.00000 0.00097
Rh1 -0.00001 0.00000 -0.00003
Rh2 0.00001 0.00000 0.00031
Rh3 0.00001 0.00001 -0.00122
Rh4 0.00000 0.00001 0.00138
Rh5 0.00000 0.00001 0.00037
Rh6 0.00003 -0.00003 -0.00012
Rh7 0.00000 0.00004 0.00111
Rh8 -0.00002 -0.00020 -0.00097
Rh9 -0.01014 -0.01392 -0.17889
Rh10 -0.00002 0.00001 -0.00008
Rh11 0.00004 0.00003 0.00152
Rh12 -0.00016 0.00020 0.00806
Rh13 -0.00002 0.00001 -0.00063
Rh14 -0.00006 -0.00006 -0.00148
Rh15 -0.00001 -0.00002 0.00006
Rh16 0.00000 0.00000 0.00075
Rh17 0.00000 0.00000 -0.00040
Rh18 0.00005 0.00000 0.00032
Rh19 0.00000 0.00000 0.00029
Rh20 0.00000 0.00001 -0.00038
Rh21 0.00001 0.00000 0.00156
Rh22 -0.00001 0.00000 0.00026
Rh23 0.00002 -0.00003 0.00005
Rh24 0.00008 0.00031 0.00212
Rh25 0.00641 0.00641 -0.00680
Rh26 -0.00002 0.00001 -0.00036
Rh27 -0.00002 -0.00004 -0.00157
Rh28 -0.00013 0.00018 -0.00643
Rh29 0.00003 -0.00003 0.00034
Rh30 0.00002 0.00008 0.00157
Rh31 -0.00081 0.00581 0.06948
Rh32 0.00000 0.00002 0.00034
Au1 0.00002 -0.00001 0.00114
Au2 0.00005 -0.00001 0.00061
Au3 -0.00002 0.00002 -0.00067
Au4 0.00005 0.00001 0.00338
Au5 -0.00005 0.00004 0.00209
Au6 0.00243 -0.00024 0.03724
Au7 -0.00004 0.00000 -0.00120
Au8 0.00004 0.00000 0.00042
Au9 -0.00003 0.00001 -0.00146
Au10 -0.00005 -0.00001 -0.00333
Au11 -0.00012 -0.00014 -0.00152
Au12 -0.00047 0.00266 0.03458

Rh9 moved by -0.00121 -0.00121 -0.01490
Ge1 -0.00001 0.00000 0.00528
Ge2 0.00000 0.00000 -0.00005
Ge3 -0.00336 0.00120 -0.03379
Ge4 0.00000 0.00000 0.00107
Rh1 0.00001 0.00000 -0.00024
Rh2 -0.00001 0.00000 0.00025
Rh3 -0.00001 -0.00001 -0.00102
Rh4 0.00000 -0.00001 0.00137
Rh5 0.00000 -0.00001 -0.00002
Rh6 -0.00003 0.00003 0.00008
Rh7 0.00000 -0.00004 -0.00048
Rh8 0.00002 0.00020 0.00250
Rh9 0.01026 0.01444 0.17558
Rh10 0.00003 -0.00001 -0.00019
Rh11 -0.00004 -0.00003 -0.00020
Rh12 0.00017 -0.00023 -0.00769
Rh13 0.00002 -0.00001 -0.00015
Rh14 0.00006 0.00007 0.00162
Rh15 0.00000 0.00002 0.00008
Rh16 0.00000 0.00000 0.00055
Rh17 0.00000 0.00000 0.00014
Rh18 -0.00005 -0.00001 -0.00052
Rh19 0.00000 0.00000 0.00025
Rh20 0.00000 -0.00001 -0.00025
Rh21 -0.00001 0.00000 0.00122
Rh22 0.00001 0.00000 0.00010
Rh23 -0.00002 0.00003 0.00062
Rh24 -0.00008 -0.00031 -0.00450
Rh25 -0.00651 -0.00652 0.00232
Rh26 0.00002 -0.00001 0.00010
Rh27 0.00002 0.00004 0.00114
Rh28 0.00015 -0.00017 0.00713
Rh29 -0.00003 0.00003 0.00000
Rh30 -0.00002 -0.00008 -0.00150
Rh31 0.00091 -0.00656 -0.07097
Rh32 0.00000 -0.00002 -0.00024
Au1 -0.00002 0.00001 0.00117
Au2 -0.00005 0.00001 -0.00173
Au3 0.00001 -0.00002 0.00044
Au4 -0.00005 -0.00001 0.00287
Au5 0.00005 -0.00004 -0.00334
Au6 -0.00210 0.00021 -0.03899
Au7 0.00004 0.00000 -0.00067
Au8 -0.00004 0.00000 -0.00063
Au9 0.00003 -0.00001 0.00036
Au10 0.00005 0.00001 -0.00299
Au11 0.00012 0.00014 0.00030
Au12 0.00044 -0.00235 -0.03638

Rh10 moved by 0.00121 0.00121 0.01490
Ge1 0.00000 0.00000 0.00491
Ge2 0.00000 0.00001 -0.00044
Ge3 0.00000 0.00000 0.00039
Ge4 -0.00003 -0.00002 0.00128
Rh1 -0.00010 0.00010 -0.00201
Rh2 0.00006 -0.00002 0.00115
Rh3 0.00029 -0.00007 -0.00036
Rh4 0.00002 0.00000 0.00121
Rh5 -0.00004 0.00000 -0.00055
Rh6 0.00288 0.00093 0.03812
Rh7 -0.00015 -0.00020 0.01332
Rh8 -0.00008 -0.00005 -0.00003
Rh9 -0.00003 0.00001 -0.00210
Rh10 -0.01313 -0.01353 -0.20972
Rh11 0.00034 -0.00011 0.00122
Rh12 0.00003 0.00003 0.00130
Rh13 0.00348 0.00083 0.03934
Rh14 0.00009 0.00009 -0.00102
Rh15 -0.00016 -0.00012 0.01225
Rh16 0.00000 0.00000 0.00060
Rh17 0.00013 0.00002 0.00060
Rh18 -0.00002 -0.00001 0.00004
Rh19 -0.00001 -0.00001 0.00010
Rh20 -0.00007 0.00029 -0.00041
Rh21 -0.00001 0.00000 0.00154
Rh22 0.00080 0.00291 0.03680
Rh23 0.00021 0.00018 0.01355
Rh24 0.00000 -0.00008 -0.00219
Rh25 0.00002 -0.00002 -0.00239
Rh26 0.00457 0.00457 0.00047
Rh27 -0.00016 0.00039 0.00065
Rh28 0.00000 -0.00003 0.00029
Rh29 0.00087 0.00366 0.04303
Rh30 0.00001 0.00001 0.00025
Rh31 0.00001 0.00003 0.00059
Rh32 0.00019 0.00019 0.01421
Au1 0.00000 0.00000 0.00115
Au2 0.00000 0.00000 -0.00055
Au3 0.00000 0.00001 -0.00007
Au4 0.00000 0.00000 0.00313
Au5 0.00000 0.00000 -0.00061
Au6 0.00000 0.00000 -0.00175
Au7 0.00000 0.00000 -0.00096
Au8 0.00000 -0.00001 -0.00018
Au9 0.00000 0.00000 -0.00057
Au10 0.00000 0.00000 -0.00314
Au11 0.00000 0.00000 -0.00065
Au12 0.00001 -0.00001 -0.00185

Rh10 moved by -0.00121 -0.00121 -0.01490
Ge1 -0.00001 0.00000 0.00504
Ge2 0.00000 -0.00001 0.00009
Ge3 0.00000 0.00000 0.00048
Ge4 0.00003 0.00002 0.00074
Rh1 0.00011 -0.00010 0.00172
Rh2 -0.00006 0.00002 -0.00059
Rh3 -0.00030 0.00007 -0.00182
Rh4 -0.00002 0.00000 0.00155
Rh5 0.00004 0.00000 0.00089
Rh6 -0.00329 -0.00092 -0.04063
Rh7 0.00018 0.00022 -0.01228
Rh8 0.00008 0.00005 0.00167
Rh9 0.00002 -0.00001 -0.00220
Rh10 0.01312 0.01353 0.20934
Rh11 -0.00033 0.00011 -0.00004
Rh12 -0.00003 -0.00003 -0.00071
Rh13 -0.00306 -0.00086 -0.03762
Rh14 -0.00009 -0.00010 0.00112
Rh15 0.00014 0.00011 -0.01233
Rh16 0.00000 0.00000 0.00070
Rh17 -0.00013 -0.00002 -0.00085
Rh18 0.00002 0.00001 -0.00024
Rh19 0.00001 0.00001 0.00044
Rh20 0.00006 -0.00030 -0.00027
Rh21 0.00001 0.00000 0.00123
Rh22 -0.00077 -0.00332 -0.03884
Rh23 -0.00018 -0.00015 -0.01258
Rh24 0.00000 0.00007 -0.00034
Rh25 -0.00001 0.00002 -0.00192
Rh26 -0.00458 -0.00458 -0.00073
Rh27 0.00016 -0.00037 -0.00114
Rh28 0.00001 0.00003 0.00029
Rh29 -0.00090 -0.00323 -0.04027
Rh30 0.00000 -0.00001 -0.00014
Rh31 0.00000 -0.00003 0.00051
Rh32 -0.00022 -0.00023 -0.01436
Au1 0.00000 0.00000 0.00117
Au2 0.00000 0.00000 -0.00056
Au3 -0.00001 -0.00001 -0.00014
Au4 0.00000 0.00000 0.00310
Au5 0.00000 0.00000 -0.00065
Au6 0.00000 0.00000 -0.00176
Au7 0.00000 0.00000 -0.00092
Au8 0.00000 0.00000 -0.00002
Au9 0.00000 0.00000 -0.00054
Au10 0.00000 0.00000 -0.00317
Au11 0.00000 0.00000 -0.00060
Au12 -0.00001 0.00001 -0.00182

Rh11 moved by 0.00121 0.00000 0.01495
Ge1 0.00000 0.00000 0.00499
Ge2 -0.00001 0.00000 -0.00026
Ge3 -0.00004 0.00000 -0.00390
Ge4 -0.00002 0.00000 0.00078
Rh1 -0.00001 0.00000 -0.00024
Rh2 0.00000 0.00000 0.00029
Rh3 -0.00004 0.00000 0.00068
Rh4 -0.00001 0.00000 0.00140
Rh5 -0.00001 0.00000 0.00032
Rh6 0.00005 0.00000 -0.00175
Rh7 0.00303 0.00000 0.03810
Rh8 -0.00009 0.00000 0.01435
Rh9 0.00004 0.00000 -0.00131
Rh10 0.00033 0.00000 0.00049
Rh11 -0.01278 0.00002 -0.20453
Rh12 0.00027 0.00000 0.00290
Rh13 -0.00016 0.00000 0.01126
Rh14 0.00331 0.00000 0.03787
Rh15 -0.00007 0.00000 -0.00099
Rh16 0.00001 0.00000 0.00053
Rh17 0.00006 0.00000 -0.00024
Rh18 0.00001 0.00000 -0.00002
Rh19 0.00001 0.00000 0.00029
Rh20 0.00004 0.00000 -0.00050
Rh21 0.00000 0.00000 0.00140
Rh22 0.00008 0.00000 0.00094
Rh23 0.00080 0.00000 0.03811
Rh24 0.00021 0.00000 0.01001
Rh25 0.00003 0.00000 -0.00131
Rh26 -0.00011 0.00000 0.00049
Rh27 0.00440 0.00000 0.00062
Rh28 0.00000 0.00000 0.00290
Rh29 0.00016 0.00000 0.01501
Rh30 0.00058 0.00000 0.03786
Rh31 -0.00001 0.00000 0.00058
Rh32 -0.00004 0.00000 -0.00099
Au1 0.00000 0.00000 0.00116
Au2 0.00000 0.00000 -0.00052
Au3 0.00000 0.00000 -0.00010
Au4 0.00000 0.00000 0.00304
Au5 0.00000 0.00000 -0.00059
Au6 -0.00001 0.00000 -0.00199
Au7 0.00000 0.00000 -0.00093
Au8 0.00000 0.00000 -0.00010
Au9 0.00000 0.00000 -0.00051
Au10 0.00000 0.00000 -0.00324
Au11 0.00000 0.00000 -0.00059
Au12 0.00001 0.00000 -0.00174

Rh11 moved by -0.00121 0.00000 -0.01495
Ge1 0.00000 0.00000 0.00497
Ge2 0.00001 0.00000 -0.00011
Ge3 0.00003 0.00000 0.00480
Ge4 0.00001 0.00000 0.00123
Rh1 0.00001 0.00000 -0.00001
Rh2 0.00000 0.00000 0.00029
Rh3 0.00004 0.00000 -0.00296
Rh4 0.00001 0.00000 0.00136
Rh5 0.00001 0.00000 0.00000
Rh6 -0.00005 0.00000 0.00183
Rh7 -0.00347 0.00000 -0.03985
Rh8 0.00012 0.00000 -0.01250
Rh9 -0.00004 0.00000 -0.00303
Rh10 -0.00034 0.00000 -0.00078
Rh11 0.01275 -0.00002 0.20586
Rh12 -0.00026 0.00000 -0.00243
Rh13 0.00013 0.00000 -0.01226
Rh14 -0.00289 0.00000 -0.03526
Rh15 0.00007 0.00000 0.00113
Rh16 -0.00001 0.00000 0.00077
Rh17 -0.00005 0.00000 -0.00001
Rh18 -0.00001 0.00000 -0.00018
Rh19 -0.00001 0.00000 0.00029
Rh20 -0.00003 0.00000 -0.00013
Rh21 0.00000 0.00000 0.00136
Rh22 -0.00008 0.00000 -0.00061
Rh23 -0.00076 0.00000 -0.03984
Rh24 -0.00018 0.00000 -0.01225
Rh25 -0.00002 0.00000 -0.00303
Rh26 0.00010 0.00000 -0.00078
Rh27 -0.00438 0.00000 -0.00115
Rh28 0.00001 0.00000 -0.00243
Rh29 -0.00019 0.00000 -0.01498
Rh30 -0.00060 0.00000 -0.03527
Rh31 0.00002 0.00000 0.00064
Rh32 0.00005 0.00000 0.00113
Au1 0.00000 0.00000 0.00116
Au2 0.00000 0.00000 -0.00060
Au3 0.00000 0.00000 -0.00011
Au4 0.00000 0.00000 0.00318
Au5 0.00000 0.00000 -0.00066
Au6 0.00001 0.00000 -0.00151
Au7 0.00000 0.00000 -0.00094
Au8 0.00000 0.00000 -0.00011
Au9 0.00000 0.00000 -0.00060
Au10 0.00000 0.00000 -0.00306
Au11 0.00000 0.00000 -0.00066
Au12 -0.00001 0.00000 -0.00191

Rh12 moved by 0.00121 0.00121 0.01490
Ge1 0.00000 0.00000 0.00481
Ge2 0.00000 0.00000 -0.00016
Ge3 0.00198 -0.00101 0.02095
Ge4 0.00000 -0.00002 0.00093
Rh1 0.00000 0.00000 0.00047
Rh2 0.00000 0.00000 0.00031
Rh3 -0.00002 0.00001 -0.00118
Rh4 0.00001 0.00000 0.00146
Rh5 0.00001 -0.00001 0.00002
Rh6 0.00002 0.00004 0.00078
Rh7 0.00007 -0.00006 -0.00110
Rh8 0.00216 0.00111 0.03704
Rh9 -0.00018 0.00023 0.00571
Rh10 0.00003 0.00003 0.00084
Rh11 0.00025 0.00000 0.00333
Rh12 -0.00970 -0.01473 -0.16261
Rh13 -0.00005 -0.00004 -0.00213
Rh14 -0.00011 0.00017 0.00953
Rh15 -0.00002 -0.00003 -0.00060
Rh16 -0.00001 0.00001 0.00059
Rh17 0.00002 0.00005 -0.00018
Rh18 0.00000 0.00001 0.00028
Rh19 0.00000 0.00001 0.00028
Rh20 0.00001 -0.00005 -0.00058
Rh21 0.00000 -0.00001 0.00121
Rh22 0.00005 -0.00001 -0.00002
Rh23 0.00015 0.00004 0.00064
Rh24 0.00065 0.00288 0.03163
Rh25 0.00016 -0.00014 -0.00899
Rh26 -0.00003 -0.00001 -0.00015
Rh27 -0.00011 0.00023 0.00016
Rh28 0.00581 0.00576 -0.01228
Rh29 -0.00007 -0.00004 -0.00001
Rh30 -0.00004 0.00005 0.01321
Rh31 -0.00102 0.00539 0.06092
Rh32 -0.00002 0.00002 0.00025
Au1 -0.00001 0.00002 0.00141
Au2 0.00000 -0.00001 -0.00055
Au3 0.00000 0.00001 -0.00007
Au4 0.00000 0.00002 0.00329
Au5 -0.00001 -0.00002 -0.00088
Au6 -0.00006 -0.00002 -0.00227
Au7 0.00001 -0.00001 -0.00127
Au8 0.00000 0.00000 -0.00022
Au9 0.00000 0.00001 -0.00053
Au10 0.00000 -0.00002 -0.00334
Au11 0.00000 0.00003 -0.00050
Au12 0.00006 0.00010 -0.00046

Rh12 moved by -0.00121 -0.00121 -0.01490
Ge1 0.00000 -0.00001 0.00515
Ge2 0.00000 0.00000 -0.00019
Ge3 -0.00166 0.00094 -0.01858
Ge4 0.00000 0.00001 0.00110
Rh1 0.00000 0.00000 -0.00074
Rh2 0.00000 0.00000 0.00025
Rh3 0.00002 -0.00001 -0.00110
Rh4 -0.00002 0.00000 0.00131
Rh5 -0.00001 0.00001 0.00033
Rh6 -0.00002 -0.00004 -0.00075
Rh7 -0.00006 0.00006 0.00184
Rh8 -0.00255 -0.00111 -0.03766
Rh9 0.00016 -0.00019 -0.01004
Rh10 -0.00003 -0.00003 -0.00117
Rh11 -0.00027 0.00001 -0.00197
Rh12 0.00982 0.01461 0.16480
Rh13 0.00005 0.00004 0.00137
Rh14 0.00009 -0.00019 -0.01006
Rh15 0.00002 0.00003 0.00073
Rh16 0.00002 -0.00001 0.00070
Rh17 -0.00001 -0.00005 -0.00007
Rh18 0.00000 -0.00001 -0.00048
Rh19 0.00000 -0.00001 0.00026
Rh20 -0.00001 0.00005 -0.00003
Rh21 -0.00001 0.00001 0.00155
Rh22 -0.00005 0.00001 0.00040
Rh23 -0.00014 -0.00004 -0.00005
Rh24 -0.00062 -0.00332 -0.03631
Rh25 -0.00019 0.00014 0.00457
Rh26 0.00003 0.00000 -0.00015
Rh27 0.00010 -0.00025 -0.00054
Rh28 -0.00571 -0.00575 0.01279
Rh29 0.00007 0.00004 0.00038
Rh30 0.00000 -0.00008 -0.01344
Rh31 0.00096 -0.00475 -0.05752
Rh32 0.00002 -0.00001 -0.00015
Au1 0.00000 -0.00002 0.00091
Au2 0.00000 0.00001 -0.00056
Au3 0.00000 -0.00001 -0.00013
Au4 0.00000 -0.00002 0.00294
Au5 0.00000 0.00002 -0.00035
Au6 0.00006 0.00002 -0.00118
Au7 -0.00001 0.00002 -0.00060
Au8 0.00000 0.00000 0.00001
Au9 0.00000 -0.00001 -0.00058
Au10 0.00000 0.00002 -0.00298
Au11 0.00000 -0.00003 -0.00076
Au12 -0.00006 -0.00010 -0.00325

Rh13 moved by 0.00121 0.00000 0.01495
Ge1 0.00000 0.00000 0.00500
Ge2 0.00000 0.00000 -0.00054
Ge3 0.00000 0.00000 0.00175
Ge4 0.00002 0.00000 0.00090
Rh1 -0.00003 0.00000 -0.00118
Rh2 0.00001 0.00000 0.00082
Rh3 0.00001 0.00000 -0.00194
Rh4 0.00001 0.00000 0.00133
Rh5 -0.00002 0.00000 0.00045
Rh6 -0.00022 0.00000 0.01099
Rh7 0.00372 0.00000 0.04334
Rh8 0.00003 0.00000 -0.00036
Rh9 -0.00002 0.00000 -0.00240
Rh10 0.00307 0.00000 0.03724
Rh11 -0.00014 0.00000 0.01258
Rh12 -0.00006 0.00000 -0.00145
Rh13 -0.01365 0.00002 -0.21339
Rh14 0.00035 0.00000 0.00089
Rh15 0.00032 0.00000 0.00085
Rh16 -0.00001 0.00000 0.00070
Rh17 -0.00005 0.00000 -0.00118
Rh18 0.00001 0.00000 -0.00004
Rh19 0.00000 0.00000 0.00082
Rh20 0.00010 0.00000 0.00086
Rh21 0.00000 0.00000 0.00134
Rh22 0.00013 0.00000 0.01422
Rh23 0.00086 0.00000 0.04332
Rh24 0.00004 0.00000 -0.00085
Rh25 0.00001 0.00000 -0.00240
Rh26 0.00084 0.00000 0.03725
Rh27 0.00021 0.00000 0.01417
Rh28 -0.00004 0.00000 -0.00145
Rh29 0.00468 0.00000 0.00081
Rh30 -0.00010 0.00000 0.00089
Rh31 0.00002 0.00000 0.00172
Rh32 -0.00008 0.00000 0.00085
Au1 0.00000 0.00000 0.00114
Au2 0.00000 0.00000 -0.00057
Au3 0.00000 0.00000 -0.00009
Au4 0.00000 0.00000 0.00319
Au5 0.00000 0.00000 -0.00062
Au6 0.00001 0.00000 -0.00182
Au7 0.00000 0.00000 -0.00094
Au8 0.00000 0.00000 -0.00009
Au9 0.00000 0.00000 -0.00057
Au10 0.00000 0.00000 -0.00322
Au11 0.00000 0.00000 -0.00062
Au12 -0.00001 0.00000 -0.00172

Rh13 moved by -0.00121 0.00000 -0.01495
Ge1 0.00000 0.00000 0.00497
Ge2 0.00000 0.00000 0.00018
Ge3 0.00000 0.00000 -0.00088
Ge4 -0.00003 0.00000 0.00112
Rh1 0.00002 0.00000 0.00090
Rh2 -0.00001 0.00000 -0.00026
Rh3 0.00001 0.00000 -0.00035
Rh4 -0.00001 0.00000 0.00143
Rh5 0.00002 0.00000 -0.00011
Rh6 0.00020 0.00000 -0.01134
Rh7 -0.00328 0.00000 -0.04018
Rh8 -0.00004 0.00000 0.00203
Rh9 0.00002 0.00000 -0.00192
Rh10 -0.00349 0.00000 -0.03997
Rh11 0.00016 0.00000 -0.01094
Rh12 0.00005 0.00000 0.00207
Rh13 0.01365 -0.00002 0.21248
Rh14 -0.00033 0.00000 -0.00085
Rh15 -0.00034 0.00000 -0.00059
Rh16 0.00001 0.00000 0.00061
Rh17 0.00005 0.00000 0.00090
Rh18 0.00000 0.00000 -0.00016
Rh19 0.00000 0.00000 -0.00026
Rh20 -0.00010 0.00000 -0.00154
Rh21 0.00000 0.00000 0.00143
Rh22 -0.00015 0.00000 -0.01415
Rh23 -0.00088 0.00000 -0.04019
Rh24 -0.00004 0.00000 -0.00173
Rh25 -0.00001 0.00000 -0.00192
Rh26 -0.00082 0.00000 -0.03996
Rh27 -0.00018 0.00000 -0.01429
Rh28 0.00005 0.00000 0.00207
Rh29 -0.00470 0.00000 -0.00050
Rh30 0.00011 0.00000 -0.00085
Rh31 -0.00002 0.00000 -0.00064
Rh32 0.00008 0.00000 -0.00059
Au1 0.00000 0.00000 0.00117
Au2 0.00000 0.00000 -0.00054
Au3 0.00000 0.00000 -0.00012
Au4 0.00000 0.00000 0.00304
Au5 0.00000 0.00000 -0.00063
Au6 0.00000 0.00000 -0.00168
Au7 0.00000 0.00000 -0.00093
Au8 0.00000 0.00000 -0.00012
Au9 0.00000 0.00000 -0.00054
Au10 0.00000 0.00000 -0.00308
Au11 0.00000 0.00000 -0.00063
Au12 0.00001 0.00000 -0.00195

Rh14 moved by 0.00121 0.00121 0.01490
Ge1 0.00000 0.00000 0.00497
Ge2 0.00000 0.00001 -0.00010
Ge3 0.00015 0.00004 -0.00022
Ge4 0.00001 -0.00001 0.00117
Rh1 -0.00006 -0.00004 -0.00084
Rh2 -0.00002 -0.00002 0.00045
Rh3 -0.00001 0.00005 -0.00094
Rh4 0.00000 0.00000 0.00148
Rh5 0.00002 0.00000 0.00024
Rh6 -0.00005 -0.00007 -0.00072
Rh7 -0.00015 -0.00013 0.01170
Rh8 0.00374 0.00089 0.04804
Rh9 -0.00006 -0.00007 -0.00370
Rh10 0.00009 0.00010 -0.00127
Rh11 0.00289 0.00062 0.03585
Rh12 -0.00009 0.00019 0.01035
Rh13 0.00033 -0.00011 0.00056
Rh14 -0.01327 -0.01381 -0.21567
Rh15 0.00004 0.00005 0.00072
Rh16 0.00000 -0.00001 0.00055
Rh17 -0.00001 0.00002 -0.00006
Rh18 -0.00001 -0.00001 -0.00013
Rh19 0.00000 0.00003 0.00033
Rh20 0.00007 -0.00003 -0.00053
Rh21 0.00000 0.00001 0.00134
Rh22 -0.00009 -0.00007 -0.00105
Rh23 0.00016 0.00018 0.01546
Rh24 0.00070 0.00400 0.04272
Rh25 0.00008 0.00002 -0.00064
Rh26 0.00001 0.00000 0.00005
Rh27 0.00094 0.00308 0.03940
Rh28 0.00008 0.00000 0.01374
Rh29 -0.00011 0.00034 0.00074
Rh30 0.00456 0.00456 0.00225
Rh31 0.00002 0.00022 -0.00071
Rh32 0.00000 -0.00001 0.00063
Au1 0.00000 -0.00001 0.00116
Au2 0.00000 0.00000 -0.00053
Au3 0.00000 0.00000 -0.00011
Au4 0.00000 0.00000 0.00311
Au5 0.00000 0.00001 -0.00056
Au6 0.00001 0.00001 -0.00180
Au7 0.00000 0.00001 -0.00098
Au8 0.00000 0.00000 -0.00010
Au9 0.00000 0.00000 -0.00061
Au10 0.00000 0.00000 -0.00310
Au11 0.00000 -0.00001 -0.00067
Au12 0.00001 -0.00003 -0.00196

Rh14 moved by -0.00121 -0.00121 -0.01490
Ge1 -0.00001 0.00000 0.00498
Ge2 0.00000 -0.00001 -0.00026
Ge3 -0.00015 -0.00004 0.00105
Ge4 -0.00001 0.00001 0.00087
Rh1 0.00006 0.00005 0.00055
Rh2 0.00002 0.00002 0.00012
Rh3 0.00001 -0.00005 -0.00135
Rh4 0.00000 0.00000 0.00129
Rh5 -0.00002 0.00000 0.00013
Rh6 0.00005 0.00007 0.00069
Rh7 0.00012 0.00011 -0.01135
Rh8 -0.00330 -0.00091 -0.04359
Rh9 0.00006 0.00006 -0.00059
Rh10 -0.00008 -0.00009 0.00087
Rh11 -0.00330 -0.00059 -0.03703
Rh12 0.00011 -0.00017 -0.00924
Rh13 -0.00034 0.00010 -0.00117
Rh14 0.01328 0.01376 0.21544
Rh15 -0.00005 -0.00005 -0.00054
Rh16 0.00000 0.00001 0.00075
Rh17 0.00001 -0.00003 -0.00024
Rh18 0.00001 0.00001 -0.00007
Rh19 0.00000 -0.00003 0.00024
Rh20 -0.00007 0.00003 -0.00009
Rh21 0.00000 -0.00001 0.00142
Rh22 0.00009 0.00007 0.00143
Rh23 -0.00017 -0.00021 -0.01508
Rh24 -0.00075 -0.00353 -0.04309
Rh25 -0.00008 -0.00001 -0.00372
Rh26 -0.00001 0.00000 -0.00034
Rh27 -0.00093 -0.00350 -0.04229
Rh28 -0.00005 0.00003 -0.01291
Rh29 0.00010 -0.00036 -0.00027
Rh30 -0.00457 -0.00457 -0.00206
Rh31 -0.00002 -0.00021 0.00176
Rh32 0.00000 0.00001 -0.00050
Au1 0.00000 0.00001 0.00116
Au2 0.00000 0.00000 -0.00058
Au3 0.00000 0.00000 -0.00010
Au4 0.00000 0.00000 0.00313
Au5 0.00000 -0.00001 -0.00069
Au6 -0.00001 0.00000 -0.00169
Au7 0.00000 -0.00001 -0.00090
Au8 0.00000 0.00000 -0.00011
Au9 0.00000 0.00001 -0.00050
Au10 0.00000 0.00000 -0.00321
Au11 0.00000 0.00001 -0.00058
Au12 0.00000 0.00003 -0.00171

Rh15 moved by 0.00121 0.00121 0.01490
Ge1 -0.00001 0.00001 0.00518
Ge2 -0.00004 0.00002 0.00024
Ge3 0.00000 0.00001 0.00061
Ge4 0.00002 0.00018 -0.00015
Rh1 0.00021 -0.00018 0.00912
Rh2 -0.00004 -0.00005 -0.00030
Rh3 0.00307 0.00076 0.03835
Rh4 0.00001 0.00000 0.00150
Rh5 0.00025 0.00001 -0.00031
Rh6 0.00344 0.00097 0.04131
Rh7 0.00006 0.00003 -0.00117
Rh8 -0.00002 0.00007 0.00087
Rh9 0.00000 -0.00002 -0.00216
Rh10 -0.00014 -0.00010 0.01233
Rh11 -0.00007 -0.00005 -0.00041
Rh12 -0.00002 -0.00003 -0.00036
Rh13 0.00034 -0.00008 0.00031
Rh14 0.00005 0.00005 0.00066
Rh15 -0.01319 -0.01382 -0.21545
Rh16 0.00000 0.00003 0.00096
Rh17 -0.00001 0.00006 0.01265
Rh18 0.00001 0.00000 -0.00029
Rh19 0.00000 0.00000 0.00037
Rh20 0.00088 0.00369 0.04801
Rh21 0.00000 -0.00001 0.00099
Rh22 0.00053 0.00345 0.03879
Rh23 0.00004 0.00006 0.00088
Rh24 0.00002 -0.00003 -0.00122
Rh25 0.00002 0.00000 -0.00187
Rh26 0.00022 0.00022 0.01429
Rh27 -0.00005 -0.00009 -0.00124
Rh28 0.00002 -0.00002 0.00051
Rh29 -0.00010 0.00032 0.00105
Rh30 -0.00001 0.00000 0.00063
Rh31 -0.00002 0.00003 0.00032
Rh32 0.00451 0.00452 0.00092
Au1 0.00000 0.00000 0.00116
Au2 0.00000 0.00000 -0.00057
Au3 0.00000 0.00000 -0.00013
Au4 0.00000 0.00000 0.00313
Au5 0.00000 0.00000 -0.00060
Au6 0.00000 0.00000 -0.00177
Au7 0.00000 0.00000 -0.00093
Au8 0.00000 0.00000 -0.00007
Au9 0.00000 0.00000 -0.00056
Au10 0.00000 0.00000 -0.00315
Au11 0.00000 0.00000 -0.00065
Au12 0.00001 0.00000 -0.00178

Rh15 moved by -0.00121 -0.00121 -0.01490
Ge1 0.00000 -0.00001 0.00478
Ge2 0.00004 -0.00002 -0.00062
Ge3 0.00000 -0.00001 0.00025
Ge4 -0.00003 -0.00018 0.00227
Rh1 -0.00024 0.00016 -0.00984
Rh2 0.00005 0.00005 0.00085
Rh3 -0.00350 -0.00072 -0.04289
Rh4 -0.00002 0.00000 0.00127
Rh5 -0.00026 -0.00002 0.00071
Rh6 -0.00304 -0.00099 -0.03903
Rh7 -0.00007 -0.00004 0.00192
Rh8 0.00002 -0.00007 0.00078
Rh9 0.00001 0.00002 -0.00215
Rh10 0.00016 0.00013 -0.01225
Rh11 0.00007 0.00005 0.00171
Rh12 0.00002 0.00003 0.00097
Rh13 -0.00032 0.00008 -0.00113
Rh14 -0.00004 -0.00005 -0.00060
Rh15 0.01322 0.01382 0.21584
Rh16 0.00000 -0.00003 0.00036
Rh17 -0.00001 -0.00009 -0.01317
Rh18 -0.00001 0.00000 0.00007
Rh19 0.00000 0.00000 0.00024
Rh20 -0.00085 -0.00416 -0.05135
Rh21 0.00000 0.00001 0.00178
Rh22 -0.00056 -0.00302 -0.03586
Rh23 -0.00004 -0.00005 -0.00020
Rh24 -0.00002 0.00003 -0.00132
Rh25 -0.00002 0.00000 -0.00245
Rh26 -0.00019 -0.00020 -0.01429
Rh27 0.00005 0.00009 0.00078
Rh28 -0.00001 0.00002 0.00010
Rh29 0.00010 -0.00031 -0.00091
Rh30 0.00001 0.00000 -0.00050
Rh31 0.00002 -0.00002 0.00077
Rh32 -0.00452 -0.00451 -0.00087
Au1 0.00000 0.00000 0.00116
Au2 0.00000 0.00000 -0.00054
Au3 0.00000 0.00000 -0.00008
Au4 0.00000 0.00000 0.00310
Au5 0.00000 0.00000 -0.00065
Au6 0.00000 0.00000 -0.00174
Au7 0.00000 0.00000 -0.00094
Au8 0.00000 0.00000 -0.00013
Au9 0.00000 0.00000 -0.00055
Au10 0.00000 0.00000 -0.00315
Au11 0.00000 0.00000 -0.00060
Au12 0.00000 0.00000 -0.00190

Rh16 moved by 0.00121 0.00000 0.01495
Ge1 0.00018 0.00000 0.01509
Ge2 0.00260 0.00000 -0.01825
Ge3 0.00000 0.00000 0.00046
Ge4 0.00040 0.00000 0.01686
Rh1 -0.00011 0.00000 -0.00005
Rh2 -0.00039 0.00000 0.06148
Rh3 -0.00001 0.00000 -0.00257
Rh4 -0.00077 0.00000 0.06417
Rh5 0.00041 0.00000 0.02179
Rh6 0.00001 0.00000 0.00021
Rh7 -0.00001 0.00000 0.00032
Rh8 0.00000 0.00000 0.00086
Rh9 0.00000 0.00000 -0.00205
Rh10 0.00000 0.00000 -0.00019
Rh11 0.00001 0.00000 0.00053
Rh12 -0.00001 0.00000 0.00024
Rh13 -0.00001 0.00000 -0.00035
Rh14 0.00000 0.00000 -0.00003
Rh15 0.00000 0.00000 0.00037
Rh16 -0.01265 0.00002 -0.29650
Rh17 -0.00009 0.00000 -0.00005
Rh18 -0.00015 0.00000 0.01772
Rh19 0.00482 0.00000 0.06150
Rh20 -0.00001 0.00000 0.00170
Rh21 0.00567 0.00000 0.06415
Rh22 0.00000 0.00000 -0.00047
Rh23 0.00001 0.00000 0.00032
Rh24 0.00000 0.00000 -0.00119
Rh25 0.00000 0.00000 -0.00205
Rh26 0.00000 0.00000 -0.00019
Rh27 0.00000 0.00000 -0.00009
Rh28 0.00001 0.00000 0.00024
Rh29 0.00000 0.00000 0.00037
Rh30 -0.00001 0.00000 -0.00003
Rh31 0.00000 0.00000 0.00051
Rh32 0.00003 0.00000 0.00037
Au1 0.00000 0.00000 0.00114
Au2 0.00000 0.00000 -0.00049
Au3 -0.00003 0.00000 0.00028
Au4 0.00001 0.00000 0.00335
Au5 0.00000 0.00000 -0.00065
Au6 0.00000 0.00000 -0.00176
Au7 0.00000 0.00000 -0.00097
Au8 0.00008 0.00000 0.00028
Au9 0.00000 0.00000 -0.00049
Au10 0.00001 0.00000 -0.00343
Au11 0.00000 0.00000 -0.00065
Au12 0.00000 0.00000 -0.00183

Rh16 moved by -0.00121 0.00000 -0.01495
Ge1 -0.00020 0.00000 -0.00563
Ge2 -0.00262 0.00000 0.01780
Ge3 0.00000 0.00000 0.00040
Ge4 -0.00037 0.00000 -0.01482
Rh1 0.00011 0.00000 -0.00015
Rh2 0.00031 0.00000 -0.05844
Rh3 0.00001 0.00000 0.00026
Rh4 0.00083 0.00000 -0.06373
Rh5 -0.00037 0.00000 -0.02084
Rh6 -0.00001 0.00000 -0.00026
Rh7 0.00000 0.00000 0.00032
Rh8 -0.00001 0.00000 0.00079
Rh9 0.00000 0.00000 -0.00225
Rh10 0.00000 0.00000 -0.00008
Rh11 -0.00001 0.00000 0.00076
Rh12 0.00001 0.00000 0.00035
Rh13 0.00001 0.00000 -0.00044
Rh14 0.00000 0.00000 0.00017
Rh15 0.00000 0.00000 -0.00023
Rh16 0.01266 -0.00002 0.29738
Rh17 0.00008 0.00000 -0.00015
Rh18 0.00011 0.00000 -0.01796
Rh19 -0.00425 0.00000 -0.05842
Rh20 0.00001 0.00000 -0.00231
Rh21 -0.00621 0.00000 -0.06375
Rh22 0.00000 0.00000 0.00085
Rh23 -0.00001 0.00000 0.00032
Rh24 0.00000 0.00000 -0.00141
Rh25 0.00000 0.00000 -0.00225
Rh26 0.00000 0.00000 -0.00008
Rh27 0.00000 0.00000 -0.00036
Rh28 -0.00001 0.00000 0.00035
Rh29 0.00000 0.00000 0.00001
Rh30 0.00001 0.00000 0.00017
Rh31 0.00000 0.00000 0.00059
Rh32 -0.00003 0.00000 -0.00023
Au1 0.00000 0.00000 0.00118
Au2 0.00000 0.00000 -0.00061
Au3 0.00003 0.00000 -0.00051
Au4 -0.00001 0.00000 0.00287
Au5 0.00000 0.00000 -0.00061
Au6 0.00000 0.00000 -0.00175
Au7 0.00000 0.00000 -0.00091
Au8 -0.00009 0.00000 -0.00051
Au9 0.00000 0.00000 -0.00061
Au10 0.00000 0.00000 -0.00284
Au11 0.00000 0.00000 -0.00061
Au12 0.00000 0.00000 -0.00185

Rh18 moved by 0.00121 0.00000 0.01495
Ge1 0.00022 0.00000 -0.00394
Ge2 0.00003 0.00000 -0.00041
Ge3 -0.00002 0.00000 -0.00082
Ge4 0.00000 0.00000 -0.00201
Rh1 0.00001 0.00000 0.00023
Rh2 -0.00014 0.00000 0.00568
Rh3 -0.00001 0.00000 -0.00015
Rh4 -0.00116 0.00000 0.04285
Rh5 -0.00001 0.00000 -0.00258
Rh6 0.00001 0.00000 -0.00036
Rh7 -0.00001 0.00000 0.00024
Rh8 0.00000 0.00000 0.00068
Rh9 0.00005 0.00000 -0.00174
Rh10 -0.00002 0.00000 0.00001
Rh11 0.00001 0.00000 0.00072
Rh12 0.00000 0.00000 0.00068
Rh13 0.00001 0.00000 -0.00033
Rh14 -0.00001 0.00000 0.00004
Rh15 0.00001 0.00000 -0.00012
Rh16 -0.00011 0.00000 0.01870
Rh17 0.00001 0.00000 0.00023
Rh18 -0.00437 0.00001 -0.17621
Rh19 0.00051 0.00000 0.00568
Rh20 0.00001 0.00000 -0.00093
Rh21 0.00385 0.00000 0.04286
Rh22 0.00000 0.00000 0.00043
Rh23 0.00000 0.00000 0.00024
Rh24 0.00000 0.00000 -0.00131
Rh25 0.00001 0.00000 -0.00174
Rh26 -0.00001 0.00000 0.00001
Rh27 0.00000 0.00000 -0.00026
Rh28 0.00001 0.00000 0.00068
Rh29 0.00001 0.00000 0.00017
Rh30 -0.00001 0.00000 0.00004
Rh31 0.00000 0.00000 0.00132
Rh32 0.00000 0.00000 -0.00012
Au1 -0.00003 0.00000 0.00064
Au2 -0.00003 0.00000 -0.00069
Au3 -0.00116 0.00000 0.03783
Au4 -0.00025 0.00000 0.00283
Au5 -0.00002 0.00000 -0.00049
Au6 0.00002 0.00000 -0.00154
Au7 0.00003 0.00000 0.00025
Au8 0.00249 0.00000 0.03783
Au9 0.00004 0.00000 -0.00069
Au10 0.00000 0.00000 -0.00203
Au11 0.00004 0.00000 -0.00049
Au12 -0.00001 0.00000 -0.00189

Rh18 moved by -0.00121 0.00000 -0.01495
Ge1 -0.00014 0.00000 0.01389
Ge2 -0.00002 0.00000 0.00027
Ge3 0.00002 0.00000 0.00170
Ge4 0.00000 0.00000 0.00400
Rh1 -0.00001 0.00000 -0.00049
Rh2 0.00013 0.00000 -0.00510
Rh3 0.00001 0.00000 -0.00210
Rh4 0.00112 0.00000 -0.03815
Rh5 0.00001 0.00000 0.00293
Rh6 -0.00001 0.00000 0.00029
Rh7 0.00001 0.00000 0.00041
Rh8 0.00000 0.00000 0.00095
Rh9 -0.00005 0.00000 -0.00259
Rh10 0.00002 0.00000 -0.00028
Rh11 -0.00001 0.00000 0.00056
Rh12 0.00000 0.00000 -0.00007
Rh13 -0.00001 0.00000 -0.00045
Rh14 0.00001 0.00000 0.00010
Rh15 -0.00001 0.00000 0.00024
Rh16 0.00014 0.00000 -0.01698
Rh17 -0.00001 0.00000 -0.00049
Rh18 0.00420 -0.00001 0.17593
Rh19 -0.00048 0.00000 -0.00510
Rh20 -0.00001 0.00000 0.00031
Rh21 -0.00350 0.00000 -0.03814
Rh22 0.00000 0.00000 -0.00001
Rh23 0.00000 0.00000 0.00041
Rh24 0.00000 0.00000 -0.00128
Rh25 0.00000 0.00000 -0.00259
Rh26 0.00001 0.00000 -0.00028
Rh27 0.00000 0.00000 -0.00016
Rh28 -0.00001 0.00000 -0.00007
Rh29 -0.00001 0.00000 0.00018
Rh30 0.00001 0.00000 0.00010
Rh31 0.00000 0.00000 -0.00023
Rh32 0.00000 0.00000 0.00024
Au1 0.00003 0.00000 0.00167
Au2 0.00002 0.00000 -0.00037
Au3 0.00121 0.00000 -0.04022
Au4 0.00026 0.00000 0.00322
Au5 0.00002 0.00000 -0.00077
Au6 -0.00002 0.00000 -0.00196
Au7 -0.00003 0.00000 -0.00212
Au8 -0.00284 0.00000 -0.04023
Au9 -0.00004 0.00000 -0.00037
Au10 0.00000 0.00000 -0.00424
Au11 -0.00004 0.00000 -0.00077
Au12 0.00002 0.00000 -0.00178

Rh20 moved by 0.00121 0.00000 0.01495
Ge1 0.00000 0.00000 0.00556
Ge2 0.00002 0.00000 0.00020
Ge3 0.00001 0.00000 0.00052
Ge4 0.00040 0.00000 0.02322
Rh1 0.00107 0.00000 0.03411
Rh2 -0.00021 0.00000 -0.00077
Rh3 0.00511 0.00000 -0.00170
Rh4 -0.00002 0.00000 0.00123
Rh5 0.00030 0.00000 0.00870
Rh6 0.00028 0.00000 0.01178
Rh7 -0.00002 0.00000 -0.00038
Rh8 0.00000 0.00000 0.00143
Rh9 0.00000 0.00000 -0.00222
Rh10 -0.00006 0.00000 -0.00028
Rh11 0.00003 0.00000 0.00042
Rh12 0.00001 0.00000 0.00003
Rh13 0.00010 0.00000 0.00083
Rh14 0.00007 0.00000 -0.00017
Rh15 0.00086 0.00000 0.05148
Rh16 -0.00001 0.00000 0.00267
Rh17 0.00198 0.00000 0.03410
Rh18 0.00001 0.00000 -0.00074
Rh19 0.00004 0.00000 -0.00077
Rh20 -0.01416 0.00002 -0.22863
Rh21 0.00000 0.00000 0.00123
Rh22 -0.00007 0.00000 0.01664
Rh23 -0.00010 0.00000 -0.00038
Rh24 0.00000 0.00000 -0.00140
Rh25 0.00001 0.00000 -0.00222
Rh26 0.00030 0.00000 -0.00028
Rh27 -0.00004 0.00000 0.00106
Rh28 -0.00005 0.00000 0.00003
Rh29 0.00001 0.00000 -0.00196
Rh30 -0.00003 0.00000 -0.00017
Rh31 -0.00001 0.00000 0.00095
Rh32 0.00415 0.00000 0.05149
Au1 0.00000 0.00000 0.00114
Au2 0.00000 0.00000 -0.00055
Au3 0.00000 0.00000 0.00000
Au4 0.00000 0.00000 0.00314
Au5 0.00000 0.00000 -0.00066
Au6 0.00000 0.00000 -0.00163
Au7 0.00000 0.00000 -0.00095
Au8 0.00000 0.00000 0.00000
Au9 0.00000 0.00000 -0.00055
Au10 0.00000 0.00000 -0.00309
Au11 0.00000 0.00000 -0.00066
Au12 0.00000 0.00000 -0.00185

Rh20 moved by -0.00121 0.00000 -0.01495
Ge1 0.00000 0.00000 0.00439
Ge2 -0.00002 0.00000 -0.00055
Ge3 -0.00001 0.00000 0.00034
Ge4 -0.00043 0.00000 -0.02160
Rh1 -0.00107 0.00000 -0.03630
Rh2 0.00020 0.00000 0.00121
Rh3 -0.00509 0.00000 -0.00016
Rh4 0.00002 0.00000 0.00154
Rh5 -0.00033 0.00000 -0.00846
Rh6 -0.00025 0.00000 -0.01164
Rh7 0.00003 0.00000 0.00114
Rh8 -0.00001 0.00000 0.00025
Rh9 0.00000 0.00000 -0.00208
Rh10 0.00006 0.00000 -0.00014
Rh11 -0.00004 0.00000 0.00079
Rh12 -0.00001 0.00000 0.00058
Rh13 -0.00010 0.00000 -0.00157
Rh14 -0.00008 0.00000 0.00026
Rh15 -0.00088 0.00000 -0.04820
Rh16 0.00001 0.00000 -0.00135
Rh17 -0.00227 0.00000 -0.03631
Rh18 -0.00001 0.00000 0.00051
Rh19 -0.00004 0.00000 0.00121
Rh20 0.01397 -0.00002 0.22537
Rh21 0.00000 0.00000 0.00154
Rh22 0.00008 0.00000 -0.01568
Rh23 0.00009 0.00000 0.00114
Rh24 0.00000 0.00000 -0.00114
Rh25 -0.00001 0.00000 -0.00208
Rh26 -0.00028 0.00000 -0.00014
Rh27 0.00004 0.00000 -0.00152
Rh28 0.00005 0.00000 0.00058
Rh29 -0.00002 0.00000 0.00218
Rh30 0.00003 0.00000 0.00026
Rh31 0.00001 0.00000 0.00012
Rh32 -0.00368 0.00000 -0.04820
Au1 0.00000 0.00000 0.00118
Au2 0.00000 0.00000 -0.00056
Au3 0.00000 0.00000 -0.00020
Au4 0.00000 0.00000 0.00309
Au5 0.00000 0.00000 -0.00059
Au6 0.00000 0.00000 -0.00187
Au7 0.00000 0.00000 -0.00093
Au8 0.00000 0.00000 -0.00020
Au9 0.00000 0.00000 -0.00056
Au10 0.00000 0.00000 -0.00320
Au11 0.00000 0.00000 -0.00059
Au12 0.00000 0.00000 -0.00183

Rh22 moved by 0.00121 0.00000 0.01495
Ge1 -0.00001 0.00000 0.00478
Ge2 -0.00001 0.00000 -0.00059
Ge3 -0.00002 0.00000 -0.00002
Ge4 -0.00007 0.00000 -0.00245
Rh1 -0.00005 0.00000 0.00154
Rh2 0.00005 0.00000 0.00088
Rh3 0.00015 0.00000 0.00901
Rh4 0.00000 0.00000 0.00153
Rh5 0.00003 0.00000 0.00106
Rh6 0.00447 0.00000 0.00215
Rh7 -0.00012 0.00000 0.00117
Rh8 0.00004 0.00000 0.00073
Rh9 -0.00001 0.00000 -0.00208
Rh10 0.00077 0.00000 0.03899
Rh11 0.00008 0.00000 0.00148
Rh12 0.00005 0.00000 0.00008
Rh13 0.00015 0.00000 0.01397
Rh14 -0.00009 0.00000 -0.00119
Rh15 0.00055 0.00000 0.03626
Rh16 0.00000 0.00000 -0.00002
Rh17 0.00029 0.00000 0.00154
Rh18 0.00000 0.00000 0.00013
Rh19 0.00000 0.00000 0.00088
Rh20 -0.00009 0.00000 0.01577
Rh21 0.00001 0.00000 0.00153
Rh22 -0.01275 0.00002 -0.20639
Rh23 0.00036 0.00000 0.00117
Rh24 -0.00002 0.00000 0.00063
Rh25 0.00001 0.00000 -0.00208
Rh26 0.00333 0.00000 0.03900
Rh27 0.00006 0.00000 -0.00157
Rh28 -0.00001 0.00000 0.00008
Rh29 -0.00010 0.00000 0.01221
Rh30 -0.00007 0.00000 -0.00119
Rh31 0.00000 0.00000 0.00065
Rh32 0.00301 0.00000 0.03625
Au1 0.00000 0.00000 0.00119
Au2 0.00000 0.00000 -0.00055
Au3 0.00000 0.00000 -0.00010
Au4 0.00000 0.00000 0.00313
Au5 0.00000 0.00000 -0.00061
Au6 0.00000 0.00000 -0.00170
Au7 0.00000 0.00000 -0.00090
Au8 0.00000 0.00000 -0.00010
Au9 0.00000 0.00000 -0.00055
Au10 0.00000 0.00000 -0.00322
Au11 0.00000 0.00000 -0.00061
Au12 0.00000 0.00000 -0.00187

Rh22 moved by -0.00121 0.00000 -0.01495
Ge1 0.00000 0.00000 0.00518
Ge2 0.00000 0.00000 0.00023
Ge3 0.00002 0.00000 0.00087
Ge4 0.00007 0.00000 0.00445
Rh1 0.00005 0.00000 -0.00171
Rh2 -0.00005 0.00000 -0.00031
Rh3 -0.00017 0.00000 -0.01163
Rh4 0.00000 0.00000 0.00123
Rh5 -0.00003 0.00000 -0.00081
Rh6 -0.00449 0.00000 -0.00215
Rh7 0.00013 0.00000 -0.00048
Rh8 -0.00004 0.00000 0.00091
Rh9 0.00001 0.00000 -0.00224
Rh10 -0.00080 0.00000 -0.03689
Rh11 -0.00008 0.00000 -0.00007
Rh12 -0.00005 0.00000 0.00050
Rh13 -0.00013 0.00000 -0.01440
Rh14 0.00008 0.00000 0.00129
Rh15 -0.00054 0.00000 -0.03863
Rh16 0.00000 0.00000 0.00130
Rh17 -0.00031 0.00000 -0.00171
Rh18 0.00000 0.00000 -0.00031
Rh19 0.00000 0.00000 -0.00031
Rh20 0.00006 0.00000 -0.01657
Rh21 -0.00001 0.00000 0.00123
Rh22 0.01280 -0.00002 0.20698
Rh23 -0.00034 0.00000 -0.00048
Rh24 0.00002 0.00000 -0.00317
Rh25 0.00000 0.00000 -0.00224
Rh26 -0.00289 0.00000 -0.03689
Rh27 -0.00006 0.00000 0.00102
Rh28 0.00001 0.00000 0.00050
Rh29 0.00013 0.00000 -0.01183
Rh30 0.00007 0.00000 0.00129
Rh31 0.00000 0.00000 0.00051
Rh32 -0.00345 0.00000 -0.03864
Au1 0.00000 0.00000 0.00113
Au2 0.00000 0.00000 -0.00056
Au3 0.00000 0.00000 -0.00011
Au4 0.00000 0.00000 0.00310
Au5 0.00000 0.00000 -0.00064
Au6 0.00000 0.00000 -0.00180
Au7 0.00000 0.00000 -0.00097
Au8 0.00000 0.00000 -0.00011
Au9 0.00000 0.00000 -0.00056
Au10 0.00000 0.00000 -0.00309
Au11 0.00000 0.00000 -0.00064
Au12 0.00000 0.00000 -0.00180

Rh24 moved by 0.00121 0.00000 0.01495
Ge1 0.00000 0.00000 0.00505
Ge2 -0.00001 0.00000 -0.00039
Ge3 0.00011 0.00000 0.00351
Ge4 0.00000 0.00000 0.00095
Rh1 0.00000 0.00000 -0.00011
Rh2 0.00000 0.00000 0.00030
Rh3 0.00000 0.00000 -0.00125
Rh4 -0.00001 0.00000 0.00139
Rh5 -0.00001 0.00000 0.00019
Rh6 0.00005 0.00000 -0.00045
Rh7 -0.00011 0.00000 0.00123
Rh8 0.00506 0.00000 -0.00086
Rh9 0.00008 0.00000 0.00118
Rh10 0.00000 0.00000 -0.00109
Rh11 0.00018 0.00000 0.01160
Rh12 0.00062 0.00000 0.03541
Rh13 0.00004 0.00000 0.00007
Rh14 0.00074 0.00000 0.04196
Rh15 0.00002 0.00000 0.00012
Rh16 0.00000 0.00000 0.00076
Rh17 0.00000 0.00000 -0.00011
Rh18 0.00000 0.00000 -0.00012
Rh19 0.00002 0.00000 0.00030
Rh20 0.00000 0.00000 -0.00045
Rh21 0.00001 0.00000 0.00139
Rh22 -0.00002 0.00000 0.00208
Rh23 0.00032 0.00000 0.00123
Rh24 -0.01384 0.00002 -0.20861
Rh25 0.00032 0.00000 0.00118
Rh26 -0.00008 0.00000 -0.00109
Rh27 -0.00009 0.00000 0.01381
Rh28 0.00331 0.00000 0.03542
Rh29 0.00000 0.00000 -0.00162
Rh30 0.00351 0.00000 0.04195
Rh31 -0.00019 0.00000 0.02162
Rh32 -0.00002 0.00000 0.00012
Au1 0.00000 0.00000 0.00111
Au2 0.00000 0.00000 -0.00043
Au3 0.00000 0.00000 -0.00012
Au4 0.00000 0.00000 0.00307
Au5 0.00001 0.00000 -0.00054
Au6 -0.00004 0.00000 -0.00262
Au7 -0.00001 0.00000 -0.00095
Au8 0.00000 0.00000 -0.00012
Au9 0.00000 0.00000 -0.00043
Au10 0.00000 0.00000 -0.00325
Au11 -0.00001 0.00000 -0.00054
Au12 0.00004 0.00000 -0.00183

Rh24 moved by -0.00121 0.00000 -0.01495
Ge1 0.00000 0.00000 0.00491
Ge2 0.00001 0.00000 0.00003
Ge3 -0.00010 0.00000 -0.00239
Ge4 0.00000 0.00000 0.00108
Rh1 -0.00001 0.00000 -0.00016
Rh2 0.00000 0.00000 0.00027
Rh3 0.00000 0.00000 -0.00101
Rh4 0.00001 0.00000 0.00138
Rh5 0.00001 0.00000 0.00015
Rh6 -0.00005 0.00000 0.00047
Rh7 0.00010 0.00000 -0.00052
Rh8 -0.00505 0.00000 0.00212
Rh9 -0.00008 0.00000 -0.00547
Rh10 0.00000 0.00000 0.00078
Rh11 -0.00020 0.00000 -0.01066
Rh12 -0.00066 0.00000 -0.03275
Rh13 -0.00004 0.00000 -0.00082
Rh14 -0.00072 0.00000 -0.04413
Rh15 -0.00002 0.00000 0.00001
Rh16 0.00000 0.00000 0.00054
Rh17 0.00000 0.00000 -0.00016
Rh18 0.00000 0.00000 -0.00009
Rh19 -0.00002 0.00000 0.00027
Rh20 0.00000 0.00000 -0.00019
Rh21 -0.00001 0.00000 0.00138
Rh22 0.00001 0.00000 -0.00171
Rh23 -0.00033 0.00000 -0.00052
Rh24 0.01391 -0.00002 0.20693
Rh25 -0.00031 0.00000 -0.00547
Rh26 0.00008 0.00000 0.00078
Rh27 0.00006 0.00000 -0.01471
Rh28 -0.00288 0.00000 -0.03274
Rh29 0.00001 0.00000 0.00204
Rh30 -0.00401 0.00000 -0.04415
Rh31 0.00022 0.00000 -0.02020
Rh32 0.00003 0.00000 0.00002
Au1 -0.00001 0.00000 0.00121
Au2 0.00000 0.00000 -0.00068
Au3 0.00000 0.00000 -0.00009
Au4 0.00000 0.00000 0.00316
Au5 -0.00001 0.00000 -0.00071
Au6 0.00005 0.00000 -0.00088
Au7 0.00001 0.00000 -0.00092
Au8 0.00000 0.00000 -0.00009
Au9 0.00000 0.00000 -0.00068
Au10 0.00000 0.00000 -0.00306
Au11 0.00001 0.00000 -0.00071
Au12 -0.00004 0.00000 -0.00185

Rh27 moved by 0.00121 0.00000 0.01495
Ge1 -0.00001 0.00000 0.00497
Ge2 0.00000 0.00000 -0.00033
Ge3 -0.00004 0.00000 0.00211
Ge4 -0.00001 0.00000 0.00071
Rh1 0.00007 0.00000 0.00064
Rh2 0.00000 0.00000 0.00030
Rh3 0.00003 0.00000 -0.00164
Rh4 0.00000 0.00000 0.00129
Rh5 -0.00002 0.00000 -0.00063
Rh6 0.00008 0.00000 0.00098
Rh7 0.00088 0.00000 0.03774
Rh8 0.00023 0.00000 0.01366
Rh9 -0.00002 0.00000 -0.00353
Rh10 -0.00016 0.00000 0.00078
Rh11 0.00438 0.00000 0.00156
Rh12 -0.00010 0.00000 0.00061
Rh13 0.00018 0.00000 0.01370
Rh14 0.00092 0.00000 0.04231
Rh15 -0.00004 0.00000 -0.00095
Rh16 0.00000 0.00000 0.00078
Rh17 0.00001 0.00000 0.00064
Rh18 0.00000 0.00000 -0.00015
Rh19 0.00000 0.00000 0.00030
Rh20 -0.00004 0.00000 0.00098
Rh21 0.00000 0.00000 0.00129
Rh22 0.00006 0.00000 -0.00112
Rh23 0.00284 0.00000 0.03773
Rh24 -0.00007 0.00000 0.01314
Rh25 -0.00004 0.00000 -0.00353
Rh26 0.00037 0.00000 0.00078
Rh27 -0.01311 0.00002 -0.21213
Rh28 0.00025 0.00000 0.00061
Rh29 -0.00017 0.00000 0.01091
Rh30 0.00350 0.00000 0.04232
Rh31 0.00013 0.00000 -0.00003
Rh32 -0.00009 0.00000 -0.00095
Au1 0.00000 0.00000 0.00121
Au2 0.00000 0.00000 -0.00058
Au3 0.00000 0.00000 -0.00007
Au4 0.00000 0.00000 0.00325
Au5 -0.00001 0.00000 -0.00074
Au6 0.00003 0.00000 -0.00144
Au7 0.00000 0.00000 -0.00094
Au8 0.00000 0.00000 -0.00007
Au9 0.00000 0.00000 -0.00058
Au10 0.00000 0.00000 -0.00316
Au11 0.00000 0.00000 -0.00074
Au12 -0.00002 0.00000 -0.00198

Rh27 moved by -0.00121 0.00000 -0.01495
Ge1 0.00000 0.00000 0.00499
Ge2 0.00000 0.00000 -0.00004
Ge3 0.00004 0.00000 -0.00123
Ge4 0.00001 0.00000 0.00131
Rh1 -0.00007 0.00000 -0.00089
Rh2 0.00000 0.00000 0.00027
Rh3 -0.00003 0.00000 -0.00061
Rh4 0.00000 0.00000 0.00148
Rh5 0.00001 0.00000 0.00094
Rh6 -0.00007 0.00000 -0.00099
Rh7 -0.00086 0.00000 -0.03956
Rh8 -0.00020 0.00000 -0.01165
Rh9 0.00002 0.00000 -0.00081
Rh10 0.00016 0.00000 -0.00101
Rh11 -0.00440 0.00000 -0.00021
Rh12 0.00011 0.00000 -0.00009
Rh13 -0.00020 0.00000 -0.01476
Rh14 -0.00095 0.00000 -0.03965
Rh15 0.00005 0.00000 0.00107
Rh16 0.00000 0.00000 0.00052
Rh17 0.00000 0.00000 -0.00089
Rh18 0.00000 0.00000 -0.00006
Rh19 0.00000 0.00000 0.00027
Rh20 0.00004 0.00000 -0.00160
Rh21 0.00000 0.00000 0.00148
Rh22 -0.00006 0.00000 0.00147
Rh23 -0.00324 0.00000 -0.03957
Rh24 0.00008 0.00000 -0.01538
Rh25 0.00004 0.00000 -0.00081
Rh26 -0.00039 0.00000 -0.00101
Rh27 0.01312 -0.00002 0.21136
Rh28 -0.00023 0.00000 -0.00009
Rh29 0.00015 0.00000 -0.01076
Rh30 -0.00307 0.00000 -0.03964
Rh31 -0.00013 0.00000 0.00120
Rh32 0.00009 0.00000 0.00107
Au1 0.00000 0.00000 0.00111
Au2 0.00000 0.00000 -0.00053
Au3 0.00000 0.00000 -0.00014
Au4 0.00000 0.00000 0.00298
Au5 0.00000 0.00000 -0.00051
Au6 -0.00003 0.00000 -0.00206
Au7 0.00000 0.00000 -0.00093
Au8 0.00000 0.00000 -0.00014
Au9 0.00000 0.00000 -0.00053
Au10 0.00000 0.00000 -0.00315
Au11 0.00000 0.00000 -0.00051
Au12 0.00002 0.00000 -0.00169

Rh29 moved by 0.00121 0.00000 0.01495
Ge1 0.00000 0.00000 0.00492
Ge2 0.00000 0.00000 -0.00008
Ge3 0.00003 0.00000 0.00022
Ge4 0.00002 0.00000 0.00199
Rh1 -0.00002 0.00000 -0.00124
Rh2 -0.00002 0.00000 -0.00013
Rh3 0.00002 0.00000 -0.00073
Rh4 -0.00002 0.00000 0.00143
Rh5 -0.00001 0.00000 0.00115
Rh6 0.00023 0.00000 0.01400
Rh7 0.00086 0.00000 0.04055
Rh8 0.00009 0.00000 0.00216
Rh9 0.00003 0.00000 -0.00199
Rh10 0.00090 0.00000 0.04040
Rh11 0.00019 0.00000 0.01577
Rh12 -0.00007 0.00000 0.00012
Rh13 0.00470 0.00000 0.00029
Rh14 -0.00011 0.00000 0.00050
Rh15 -0.00010 0.00000 0.00109
Rh16 0.00000 0.00000 0.00084
Rh17 -0.00004 0.00000 -0.00124
Rh18 0.00001 0.00000 -0.00011
Rh19 0.00002 0.00000 -0.00013
Rh20 0.00002 0.00000 -0.00240
Rh21 0.00000 0.00000 0.00143
Rh22 -0.00013 0.00000 0.01203
Rh23 0.00349 0.00000 0.04056
Rh24 -0.00001 0.00000 -0.00312
Rh25 -0.00003 0.00000 -0.00199
Rh26 0.00323 0.00000 0.04039
Rh27 -0.00015 0.00000 0.01078
Rh28 -0.00004 0.00000 0.00012
Rh29 -0.01374 0.00002 -0.21371
Rh30 0.00036 0.00000 0.00050
Rh31 0.00000 0.00000 0.00051
Rh32 0.00031 0.00000 0.00109
Au1 0.00000 0.00000 0.00117
Au2 0.00000 0.00000 -0.00055
Au3 0.00000 0.00000 -0.00007
Au4 0.00000 0.00000 0.00306
Au5 0.00000 0.00000 -0.00065
Au6 0.00000 0.00000 -0.00169
Au7 0.00000 0.00000 -0.00087
Au8 0.00000 0.00000 -0.00007
Au9 0.00000 0.00000 -0.00055
Au10 0.00000 0.00000 -0.00312
Au11 0.00000 0.00000 -0.00065
Au12 0.00001 0.00000 -0.00198

Rh29 moved by -0.00121 0.00000 -0.01495
Ge1 0.00000 0.00000 0.00504
Ge2 0.00000 0.00000 -0.00029
Ge3 -0.00003 0.00000 0.00065
Ge4 -0.00002 0.00000 0.00003
Rh1 0.00002 0.00000 0.00095
Rh2 0.00002 0.00000 0.00069
Rh3 -0.00002 0.00000 -0.00152
Rh4 0.00001 0.00000 0.00134
Rh5 0.00001 0.00000 -0.00078
Rh6 -0.00027 0.00000 -0.01433
Rh7 -0.00087 0.00000 -0.03738
Rh8 -0.00009 0.00000 -0.00041
Rh9 -0.00003 0.00000 -0.00232
Rh10 -0.00087 0.00000 -0.04317
Rh11 -0.00016 0.00000 -0.01423
Rh12 0.00007 0.00000 0.00050
Rh13 -0.00468 0.00000 -0.00101
Rh14 0.00011 0.00000 -0.00051
Rh15 0.00009 0.00000 -0.00088
Rh16 0.00000 0.00000 0.00048
Rh17 0.00005 0.00000 0.00095
Rh18 -0.00001 0.00000 -0.00010
Rh19 -0.00002 0.00000 0.00069
Rh20 -0.00001 0.00000 0.00176
Rh21 0.00000 0.00000 0.00134
Rh22 0.00011 0.00000 -0.01202
Rh23 -0.00307 0.00000 -0.03737
Rh24 0.00000 0.00000 0.00054
Rh25 0.00003 0.00000 -0.00232
Rh26 -0.00365 0.00000 -0.04318
Rh27 0.00017 0.00000 -0.01089
Rh28 0.00004 0.00000 0.00050
Rh29 0.01373 -0.00002 0.21407
Rh30 -0.00034 0.00000 -0.00051
Rh31 0.00001 0.00000 0.00055
Rh32 -0.00032 0.00000 -0.00088
Au1 0.00000 0.00000 0.00115
Au2 0.00000 0.00000 -0.00056
Au3 0.00000 0.00000 -0.00013
Au4 0.00000 0.00000 0.00317
Au5 0.00000 0.00000 -0.00060
Au6 0.00000 0.00000 -0.00182
Au7 0.00000 0.00000 -0.00101
Au8 0.00000 0.00000 -0.00013
Au9 0.00000 0.00000 -0.00056
Au10 0.00000 0.00000 -0.00318
Au11 0.00000 0.00000 -0.00060
Au12 -0.00001 0.00000 -0.00169

Rh31 moved by 0.00121 0.00000 0.01495
Ge1 0.00000 0.00000 0.00502
Ge2 0.00000 0.00000 -0.00006
Ge3 0.00272 0.00000 -0.02759
Ge4 0.00000 0.00000 0.00096
Rh1 0.00001 0.00000 -0.00023
Rh2 0.00000 0.00000 0.00042
Rh3 0.00000 0.00000 -0.00089
Rh4 0.00000 0.00000 0.00121
Rh5 0.00000 0.00000 -0.00011
Rh6 -0.00003 0.00000 -0.00030
Rh7 0.00000 0.00000 -0.00037
Rh8 0.00043 0.00000 0.01234
Rh9 -0.00090 -0.00001 0.06941
Rh10 0.00001 0.00000 -0.00008
Rh11 -0.00002 0.00000 0.00064
Rh12 -0.00095 0.00000 0.05872
Rh13 0.00002 0.00000 0.00077
Rh14 0.00002 0.00000 -0.00119
Rh15 -0.00002 0.00000 -0.00017
Rh16 0.00000 0.00000 0.00061
Rh17 0.00000 0.00000 -0.00023
Rh18 0.00000 0.00000 0.00067
Rh19 0.00000 0.00000 0.00042
Rh20 -0.00001 0.00000 0.00009
Rh21 0.00000 0.00000 0.00121
Rh22 0.00000 0.00000 0.00024
Rh23 -0.00011 0.00000 -0.00037
Rh24 -0.00021 0.00000 0.01968
Rh25 0.00651 -0.00001 0.06943
Rh26 0.00003 0.00000 -0.00008
Rh27 0.00013 0.00000 -0.00086
Rh28 0.00478 0.00000 0.05870
Rh29 -0.00001 0.00000 0.00015
Rh30 0.00021 0.00000 -0.00119
Rh31 -0.01265 0.00002 -0.27274
Rh32 0.00002 0.00000 -0.00017
Au1 0.00002 0.00000 0.00170
Au2 0.00000 0.00000 -0.00049
Au3 0.00000 0.00000 -0.00031
Au4 0.00000 0.00000 0.00362
Au5 0.00005 0.00000 -0.00092
Au6 0.00016 0.00000 0.00291
Au7 -0.00001 0.00000 -0.00120
Au8 -0.00002 0.00000 -0.00031
Au9 -0.00001 0.00000 -0.00049
Au10 0.00000 0.00000 -0.00341
Au11 -0.00004 0.00000 -0.00092
Au12 -0.00013 0.00000 0.00576

Rh31 moved by -0.00121 0.00000 -0.01495
Ge1 0.00000 0.00000 0.00495
Ge2 0.00000 0.00000 -0.00029
Ge3 -0.00271 0.00000 0.02842
Ge4 0.00000 0.00000 0.00107
Rh1 -0.00001 0.00000 -0.00001
Rh2 0.00000 0.00000 0.00013
Rh3 0.00000 0.00000 -0.00132
Rh4 0.00000 0.00000 0.00155
Rh5 0.00000 0.00000 0.00042
Rh6 0.00003 0.00000 0.00029
Rh7 0.00001 0.00000 0.00105
Rh8 -0.00045 0.00000 -0.01140
Rh9 0.00083 0.00001 -0.07153
Rh10 -0.00001 0.00000 -0.00017
Rh11 0.00001 0.00000 0.00069
Rh12 0.00103 0.00000 -0.06010
Rh13 -0.00002 0.00000 -0.00159
Rh14 -0.00003 0.00000 0.00129
Rh15 0.00002 0.00000 0.00028
Rh16 0.00000 0.00000 0.00069
Rh17 0.00000 0.00000 -0.00001
Rh18 0.00001 0.00000 -0.00089
Rh19 0.00000 0.00000 0.00013
Rh20 0.00001 0.00000 -0.00074
Rh21 0.00000 0.00000 0.00155
Rh22 0.00000 0.00000 0.00010
Rh23 0.00011 0.00000 0.00105
Rh24 0.00019 0.00000 -0.02213
Rh25 -0.00584 0.00001 -0.07151
Rh26 -0.00003 0.00000 -0.00017
Rh27 -0.00013 0.00000 0.00037
Rh28 -0.00535 0.00000 -0.06013
Rh29 0.00000 0.00000 0.00020
Rh30 -0.00022 0.00000 0.00129
Rh31 0.01257 -0.00002 0.27365
Rh32 -0.00003 0.00000 0.00028
Au1 -0.00002 0.00000 0.00060
Au2 0.00000 0.00000 -0.00064
Au3 0.00000 0.00000 0.00009
Au4 0.00000 0.00000 0.00264
Au5 -0.00005 0.00000 -0.00035
Au6 -0.00016 0.00000 -0.00616
Au7 0.00001 0.00000 -0.00063
Au8 0.00001 0.00000 0.00009
Au9 0.00000 0.00000 -0.00064
Au10 0.00000 0.00000 -0.00288
Au11 0.00004 0.00000 -0.00035
Au12 0.00015 0.00000 -0.00923

Au1 moved by 0.00121 0.00000 0.01495
Ge1 0.00001 0.00000 0.00515
Ge2 0.00000 0.00000 -0.00025
Ge3 -0.00001 0.00000 -0.00011
Ge4 0.00000 0.00000 0.00092
Rh1 0.00000 0.00000 -0.00011
Rh2 0.00000 0.00000 0.00040
Rh3 0.00000 0.00000 -0.00115
Rh4 -0.00001 0.00000 0.00135
Rh5 0.00000 0.00000 0.00019
Rh6 0.00000 0.00000 -0.00005
Rh7 0.00000 0.00000 0.00032
Rh8 0.00000 0.00000 0.00067
Rh9 0.00002 0.00000 -0.00217
Rh10 0.00000 0.00000 -0.00014
Rh11 0.00000 0.00000 0.00064
Rh12 0.00000 0.00000 0.00056
Rh13 0.00000 0.00000 -0.00041
Rh14 0.00000 0.00000 0.00007
Rh15 0.00000 0.00000 0.00006
Rh16 0.00000 0.00000 0.00063
Rh17 0.00000 0.00000 -0.00011
Rh18 -0.00003 0.00000 -0.00060
Rh19 0.00000 0.00000 0.00040
Rh20 0.00000 0.00000 -0.00032
Rh21 0.00001 0.00000 0.00135
Rh22 0.00000 0.00000 0.00023
Rh23 0.00000 0.00000 0.00032
Rh24 0.00001 0.00000 -0.00135
Rh25 -0.00001 0.00000 -0.00217
Rh26 0.00000 0.00000 -0.00014
Rh27 0.00000 0.00000 -0.00017
Rh28 0.00001 0.00000 0.00056
Rh29 0.00000 0.00000 0.00020
Rh30 -0.00001 0.00000 0.00007
Rh31 0.00002 0.00000 0.00109
Rh32 0.00000 0.00000 0.00006
Au1 -0.01317 0.00001 -0.08211
Au2 0.00179 0.00000 0.03019
Au3 0.00005 0.00000 0.00004
Au4 -0.00011 0.00000 0.00240
Au5 0.00128 0.00000 0.02470
Au6 0.00002 0.00000 0.00137
Au7 0.01183 0.00000 -0.03457
Au8 -0.00003 0.00000 0.00004
Au9 -0.00085 0.00000 0.03018
Au10 0.00002 0.00000 -0.00055
Au11 -0.00074 0.00000 0.02470
Au12 -0.00011 0.00000 -0.00235

Au1 moved by -0.00121 0.00000 -0.01495
Ge1 -0.00001 0.00000 0.00479
Ge2 0.00000 0.00000 -0.00010
Ge3 0.00001 0.00000 0.00099
Ge4 0.00000 0.00000 0.00110
Rh1 0.00000 0.00000 -0.00015
Rh2 0.00000 0.00000 0.00015
Rh3 0.00000 0.00000 -0.00112
Rh4 0.00001 0.00000 0.00142
Rh5 0.00000 0.00000 0.00019
Rh6 0.00000 0.00000 -0.00001
Rh7 0.00000 0.00000 0.00033
Rh8 0.00000 0.00000 0.00097
Rh9 -0.00002 0.00000 -0.00214
Rh10 0.00000 0.00000 -0.00013
Rh11 0.00000 0.00000 0.00064
Rh12 0.00000 0.00000 0.00005
Rh13 0.00000 0.00000 -0.00038
Rh14 0.00000 0.00000 0.00007
Rh15 0.00000 0.00000 0.00006
Rh16 0.00000 0.00000 0.00067
Rh17 0.00000 0.00000 -0.00015
Rh18 0.00003 0.00000 0.00043
Rh19 0.00000 0.00000 0.00015
Rh20 0.00000 0.00000 -0.00029
Rh21 -0.00001 0.00000 0.00142
Rh22 0.00000 0.00000 0.00018
Rh23 0.00000 0.00000 0.00033
Rh24 -0.00001 0.00000 -0.00125
Rh25 0.00001 0.00000 -0.00214
Rh26 0.00000 0.00000 -0.00013
Rh27 0.00000 0.00000 -0.00027
Rh28 -0.00002 0.00000 0.00005
Rh29 0.00000 0.00000 0.00017
Rh30 0.00001 0.00000 0.00007
Rh31 -0.00002 0.00000 -0.00001
Rh32 0.00000 0.00000 0.00006
Au1 0.01317 -0.00001 0.08397
Au2 -0.00157 0.00000 -0.02972
Au3 -0.00006 0.00000 -0.00025
Au4 0.00010 0.00000 0.00385
Au5 -0.00146 0.00000 -0.02730
Au6 -0.00002 0.00000 -0.00489
Au7 -0.01187 0.00000 0.03269
Au8 0.00003 0.00000 -0.00025
Au9 0.00079 0.00000 -0.02972
Au10 -0.00002 0.00000 -0.00574
Au11 0.00079 0.00000 -0.02730
Au12 0.00012 0.00000 -0.00134

Au2 moved by 0.00121 0.00121 0.01490
Ge1 0.00002 -0.00001 0.00536
Ge2 0.00000 0.00000 -0.00024
Ge3 -0.00002 0.00002 0.00030
Ge4 0.00000 0.00000 0.00099
Rh1 0.00000 0.00000 -0.00014
Rh2 0.00000 0.00000 0.00019
Rh3 0.00000 0.00000 -0.00113
Rh4 -0.00001 -0.00001 0.00138
Rh5 0.00000 0.00000 0.00021
Rh6 0.00000 0.00000 -0.00001
Rh7 0.00000 0.00000 0.00029
Rh8 0.00000 0.00000 0.00072
Rh9 0.00005 -0.00001 -0.00099
Rh10 0.00000 0.00000 -0.00013
Rh11 0.00000 0.00000 0.00068
Rh12 0.00000 -0.00001 0.00031
Rh13 0.00000 0.00000 -0.00041
Rh14 0.00000 0.00001 0.00009
Rh15 0.00000 0.00000 0.00004
Rh16 0.00000 0.00000 0.00071
Rh17 0.00000 0.00000 -0.00012
Rh18 -0.00003 0.00004 -0.00026
Rh19 0.00000 0.00000 0.00030
Rh20 0.00000 0.00000 -0.00030
Rh21 0.00002 0.00001 0.00151
Rh22 0.00000 0.00000 0.00021
Rh23 0.00000 0.00000 0.00038
Rh24 0.00000 0.00000 -0.00117
Rh25 0.00001 -0.00004 -0.00307
Rh26 0.00000 0.00000 -0.00015
Rh27 0.00000 0.00000 -0.00024
Rh28 0.00001 0.00000 0.00033
Rh29 0.00000 0.00000 0.00018
Rh30 0.00000 0.00000 0.00001
Rh31 0.00000 0.00000 0.00062
Rh32 0.00000 0.00000 0.00006
Au1 0.00156 -0.00078 0.03022
Au2 -0.01276 -0.01338 -0.08109
Au3 0.00006 0.00000 0.00290
Au4 0.00120 -0.00070 0.02593
Au5 -0.00013 -0.00012 -0.00107
Au6 0.00002 -0.00002 -0.00166
Au7 -0.00076 0.00130 0.02332
Au8 -0.00013 -0.00016 -0.00052
Au9 0.01180 0.01179 -0.03399
Au10 -0.00092 0.00204 0.02917
Au11 0.00002 0.00003 0.00215
Au12 -0.00002 0.00002 -0.00187

Au2 moved by -0.00121 -0.00121 -0.01490
Ge1 -0.00002 0.00001 0.00459
Ge2 0.00000 0.00000 -0.00011
Ge3 0.00002 -0.00002 0.00058
Ge4 0.00000 0.00000 0.00103
Rh1 0.00000 0.00000 -0.00012
Rh2 0.00000 0.00000 0.00036
Rh3 0.00000 0.00000 -0.00114
Rh4 0.00001 0.00001 0.00138
Rh5 0.00000 0.00000 0.00016
Rh6 0.00000 0.00000 -0.00005
Rh7 0.00000 0.00000 0.00036
Rh8 0.00000 0.00000 0.00092
Rh9 -0.00005 0.00001 -0.00332
Rh10 0.00000 0.00000 -0.00014
Rh11 0.00000 0.00000 0.00060
Rh12 0.00000 0.00001 0.00030
Rh13 0.00000 0.00000 -0.00038
Rh14 0.00000 0.00000 0.00004
Rh15 0.00000 0.00000 0.00008
Rh16 0.00000 0.00000 0.00059
Rh17 0.00000 0.00000 -0.00014
Rh18 0.00003 -0.00003 0.00006
Rh19 0.00000 0.00000 0.00025
Rh20 0.00000 0.00000 -0.00031
Rh21 -0.00001 -0.00001 0.00125
Rh22 0.00000 0.00000 0.00020
Rh23 0.00000 0.00000 0.00027
Rh24 0.00000 0.00000 -0.00142
Rh25 0.00000 0.00003 -0.00125
Rh26 0.00000 0.00000 -0.00012
Rh27 0.00000 0.00000 -0.00019
Rh28 -0.00001 0.00000 0.00027
Rh29 0.00000 0.00000 0.00018
Rh30 0.00001 0.00000 0.00012
Rh31 0.00000 0.00001 0.00047
Rh32 0.00000 0.00000 0.00006
Au1 -0.00178 0.00083 -0.02949
Au2 0.01284 0.01330 0.08005
Au3 -0.00006 0.00000 -0.00310
Au4 -0.00105 0.00065 -0.01850
Au5 0.00014 0.00013 -0.00021
Au6 -0.00002 0.00002 -0.00185
Au7 0.00082 -0.00147 -0.02650
Au8 0.00012 0.00015 0.00034
Au9 -0.01180 -0.01179 0.03289
Au10 0.00086 -0.00180 -0.03383
Au11 -0.00003 -0.00003 -0.00340
Au12 0.00002 -0.00002 -0.00181

Au3 moved by 0.00121 0.00121 0.01490
Ge1 0.00039 -0.00040 0.01524
Ge2 -0.00003 -0.00003 0.00026
Ge3 0.00000 -0.00001 0.00063
Ge4 0.00000 -0.00001 0.00126
Rh1 0.00000 0.00000 -0.00016
Rh2 0.00003 0.00006 0.00102
Rh3 0.00000 0.00001 -0.00121
Rh4 0.00024 0.00008 0.00103
Rh5 -0.00002 0.00000 0.00004
Rh6 0.00000 0.00000 -0.00003
Rh7 0.00000 0.00000 0.00031
Rh8 -0.00001 0.00000 0.00085
Rh9 -0.00001 0.00002 -0.00270
Rh10 0.00001 0.00001 -0.00010
Rh11 0.00000 0.00000 0.00064
Rh12 0.00000 0.00001 0.00033
Rh13 0.00000 0.00000 -0.00038
Rh14 0.00000 0.00000 0.00006
Rh15 0.00000 0.00000 0.00004
Rh16 -0.00003 0.00009 0.00105
Rh17 0.00000 0.00001 -0.00024
Rh18 -0.00124 0.00284 0.03991
Rh19 -0.00001 -0.00003 -0.00019
Rh20 0.00000 0.00000 -0.00021
Rh21 -0.00003 0.00005 0.00167
Rh22 0.00000 0.00000 0.00021
Rh23 0.00000 0.00000 0.00030
Rh24 0.00000 0.00000 -0.00131
Rh25 0.00000 0.00004 -0.00164
Rh26 -0.00001 0.00000 -0.00021
Rh27 0.00000 0.00000 -0.00018
Rh28 0.00000 0.00000 0.00019
Rh29 0.00000 0.00000 0.00021
Rh30 0.00000 0.00000 0.00007
Rh31 0.00000 -0.00001 0.00036
Rh32 0.00000 0.00000 0.00009
Au1 0.00005 -0.00003 0.00129
Au2 0.00006 0.00000 0.00246
Au3 -0.01163 -0.01559 -0.07391
Au4 -0.00070 0.00189 0.03510
Au5 0.00003 0.00004 -0.00028
Au6 0.00000 0.00001 -0.00175
Au7 -0.00004 0.00000 -0.00104
Au8 0.01197 0.01197 -0.03389
Au9 -0.00015 -0.00012 -0.00100
Au10 0.00114 -0.00083 0.01863
Au11 -0.00005 -0.00004 -0.00109
Au12 0.00002 0.00000 -0.00170

Au3 moved by -0.00121 -0.00121 -0.01490
Ge1 -0.00036 0.00037 -0.00508
Ge2 0.00003 0.00003 -0.00059
Ge3 -0.00001 0.00002 0.00024
Ge4 0.00000 0.00001 0.00076
Rh1 0.00000 0.00000 -0.00010
Rh2 -0.00002 -0.00006 -0.00044
Rh3 0.00000 -0.00001 -0.00105
Rh4 -0.00023 -0.00007 0.00172
Rh5 0.00002 0.00000 0.00033
Rh6 0.00000 0.00000 -0.00004
Rh7 0.00000 0.00000 0.00034
Rh8 0.00000 0.00000 0.00079
Rh9 0.00002 -0.00002 -0.00160
Rh10 0.00000 -0.00001 -0.00017
Rh11 0.00000 0.00000 0.00064
Rh12 0.00000 -0.00001 0.00027
Rh13 0.00000 0.00000 -0.00041
Rh14 0.00000 0.00000 0.00007
Rh15 0.00000 0.00000 0.00008
Rh16 0.00003 -0.00008 0.00028
Rh17 0.00000 -0.00001 -0.00003
Rh18 0.00113 -0.00250 -0.03788
Rh19 0.00001 0.00003 0.00074
Rh20 0.00000 0.00000 -0.00041
Rh21 0.00002 -0.00005 0.00100
Rh22 0.00000 0.00000 0.00020
Rh23 0.00000 0.00000 0.00035
Rh24 0.00000 0.00000 -0.00128
Rh25 0.00000 -0.00004 -0.00269
Rh26 0.00001 0.00000 -0.00006
Rh27 0.00000 0.00000 -0.00025
Rh28 0.00000 0.00000 0.00042
Rh29 0.00000 0.00000 0.00015
Rh30 0.00000 0.00000 0.00006
Rh31 0.00000 0.00001 0.00075
Rh32 0.00000 0.00000 0.00003
Au1 -0.00006 0.00003 0.00101
Au2 -0.00006 0.00000 -0.00354
Au3 0.01180 0.01543 0.07432
Au4 0.00076 -0.00213 -0.03067
Au5 -0.00004 -0.00004 -0.00097
Au6 0.00001 -0.00001 -0.00175
Au7 0.00004 0.00000 -0.00083
Au8 -0.01198 -0.01196 0.03370
Au9 0.00016 0.00013 -0.00014
Au10 -0.00129 0.00088 -0.02613
Au11 0.00005 0.00004 -0.00016
Au12 -0.00001 0.00000 -0.00197

Au4 moved by 0.00121 0.00000 0.01495
Ge1 0.00009 0.00000 0.00672
Ge2 0.00001 0.00000 -0.00057
Ge3 -0.00002 0.00000 -0.00002
Ge4 0.00000 0.00000 0.00094
Rh1 0.00000 0.00000 -0.00013
Rh2 0.00000 0.00000 0.00036
Rh3 0.00000 0.00000 -0.00116
Rh4 -0.00002 0.00000 0.00196
Rh5 0.00000 0.00000 0.00015
Rh6 0.00000 0.00000 -0.00008
Rh7 0.00000 0.00000 0.00031
Rh8 0.00000 0.00000 0.00068
Rh9 0.00005 0.00000 -0.00190
Rh10 0.00000 0.00000 -0.00012
Rh11 0.00000 0.00000 0.00056
Rh12 0.00000 0.00000 0.00048
Rh13 0.00000 0.00000 -0.00032
Rh14 0.00000 0.00000 0.00006
Rh15 0.00000 0.00000 0.00007
Rh16 0.00001 0.00000 0.00089
Rh17 0.00000 0.00000 -0.00013
Rh18 -0.00026 0.00000 -0.00025
Rh19 0.00000 0.00000 0.00036
Rh20 0.00000 0.00000 -0.00028
Rh21 0.00005 0.00000 0.00196
Rh22 0.00000 0.00000 0.00022
Rh23 0.00000 0.00000 0.00031
Rh24 0.00000 0.00000 -0.00135
Rh25 0.00001 0.00000 -0.00190
Rh26 0.00000 0.00000 -0.00012
Rh27 0.00000 0.00000 -0.00008
Rh28 0.00002 0.00000 0.00048
Rh29 0.00000 0.00000 0.00013
Rh30 0.00000 0.00000 0.00006
Rh31 0.00000 0.00000 0.00104
Rh32 0.00000 0.00000 0.00007
Au1 -0.00010 0.00000 0.00042
Au2 0.00106 0.00000 0.02114
Au3 -0.00076 0.00000 0.03377
Au4 -0.01328 0.00001 -0.08044
Au5 -0.00004 0.00000 -0.00075
Au6 0.00001 0.00000 -0.00127
Au7 0.00001 0.00000 0.00190
Au8 0.00213 0.00000 0.03378
Au9 -0.00066 0.00000 0.02114
Au10 0.01166 0.00000 -0.03592
Au11 0.00003 0.00000 -0.00075
Au12 -0.00001 0.00000 -0.00245

Au4 moved by -0.00121 0.00000 -0.01495
Ge1 -0.00009 0.00000 0.00320
Ge2 -0.00001 0.00000 0.00022
Ge3 0.00002 0.00000 0.00090
Ge4 0.00000 0.00000 0.00107
Rh1 0.00000 0.00000 -0.00014
Rh2 0.00000 0.00000 0.00019
Rh3 0.00000 0.00000 -0.00111
Rh4 0.00001 0.00000 0.00081
Rh5 0.00000 0.00000 0.00022
Rh6 0.00000 0.00000 0.00001
Rh7 0.00000 0.00000 0.00034
Rh8 0.00000 0.00000 0.00096
Rh9 -0.00005 0.00000 -0.00241
Rh10 0.00000 0.00000 -0.00015
Rh11 0.00000 0.00000 0.00071
Rh12 0.00000 0.00000 0.00012
Rh13 0.00000 0.00000 -0.00047
Rh14 0.00000 0.00000 0.00008
Rh15 0.00000 0.00000 0.00005
Rh16 -0.00001 0.00000 0.00041
Rh17 0.00000 0.00000 -0.00014
Rh18 0.00025 0.00000 0.00014
Rh19 0.00000 0.00000 0.00019
Rh20 0.00000 0.00000 -0.00033
Rh21 -0.00005 0.00000 0.00081
Rh22 0.00000 0.00000 0.00019
Rh23 0.00000 0.00000 0.00034
Rh24 0.00000 0.00000 -0.00125
Rh25 -0.00001 0.00000 -0.00241
Rh26 0.00000 0.00000 -0.00015
Rh27 0.00000 0.00000 -0.00035
Rh28 -0.00002 0.00000 0.00012
Rh29 0.00000 0.00000 0.00023
Rh30 0.00000 0.00000 0.00008
Rh31 0.00000 0.00000 0.00005
Rh32 0.00000 0.00000 0.00005
Au1 0.00011 0.00000 0.00186
Au2 -0.00120 0.00000 -0.02344
Au3 0.00070 0.00000 -0.03221
Au4 0.01328 -0.00001 0.08550
Au5 0.00003 0.00000 -0.00051
Au6 -0.00001 0.00000 -0.00224
Au7 -0.00001 0.00000 -0.00378
Au8 -0.00188 0.00000 -0.03221
Au9 0.00071 0.00000 -0.02344
Au10 -0.01176 0.00000 0.02962
Au11 -0.00003 0.00000 -0.00051
Au12 0.00001 0.00000 -0.00123

Au5 moved by 0.00121 0.00121 0.01490
Ge1 0.00000 0.00000 0.00501
Ge2 0.00000 0.00000 -0.00011
Ge3 0.00000 0.00004 0.00083
Ge4 0.00000 0.00000 0.00101
Rh1 0.00000 0.00000 -0.00015
Rh2 0.00000 0.00000 0.00017
Rh3 0.00000 0.00000 -0.00110
Rh4 0.00000 0.00000 0.00145
Rh5 0.00000 0.00000 0.00021
Rh6 0.00000 0.00000 -0.00005
Rh7 0.00000 0.00000 0.00026
Rh8 0.00000 0.00000 0.00079
Rh9 -0.00005 0.00004 0.00059
Rh10 0.00000 0.00000 -0.00012
Rh11 0.00000 0.00000 0.00067
Rh12 0.00000 -0.00002 0.00004
Rh13 0.00000 0.00000 -0.00039
Rh14 0.00000 0.00001 0.00013
Rh15 0.00000 0.00000 0.00008
Rh16 0.00000 0.00000 0.00063
Rh17 0.00000 0.00000 -0.00011
Rh18 -0.00002 0.00004 0.00004
Rh19 0.00000 0.00000 0.00029
Rh20 0.00000 0.00000 -0.00035
Rh21 0.00000 0.00000 0.00129
Rh22 0.00000 0.00000 0.00022
Rh23 0.00001 0.00000 0.00043
Rh24 0.00001 -0.00001 -0.00121
Rh25 -0.00014 -0.00012 -0.00309
Rh26 0.00000 0.00000 -0.00016
Rh27 0.00000 0.00000 -0.00032
Rh28 0.00002 0.00000 0.00043
Rh29 0.00000 0.00000 0.00015
Rh30 -0.00001 0.00000 0.00002
Rh31 0.00005 -0.00004 0.00026
Rh32 0.00000 0.00000 0.00004
Au1 0.00146 -0.00078 0.02775
Au2 -0.00014 -0.00013 -0.00096
Au3 0.00004 0.00004 0.00024
Au4 -0.00004 0.00003 0.00300
Au5 -0.01305 -0.01355 -0.08306
Au6 -0.00073 0.00154 0.02568
Au7 -0.00086 0.00185 0.03028
Au8 -0.00004 -0.00005 -0.00057
Au9 0.00003 0.00003 0.00222
Au10 0.00004 -0.00005 -0.00299
Au11 0.01190 0.01188 -0.03556
Au12 0.00153 -0.00076 0.02609

Au5 moved by -0.00121 -0.00121 -0.01490
Ge1 0.00000 0.00000 0.00494
Ge2 0.00000 0.00000 -0.00023
Ge3 0.00000 -0.00005 0.00004
Ge4 0.00000 0.00000 0.00101
Rh1 0.00000 0.00000 -0.00011
Rh2 0.00000 0.00000 0.00038
Rh3 0.00000 0.00000 -0.00116
Rh4 0.00000 0.00000 0.00132
Rh5 0.00000 0.00000 0.00016
Rh6 0.00000 0.00000 -0.00001
Rh7 0.00000 0.00001 0.00039
Rh8 0.00000 0.00000 0.00085
Rh9 0.00005 -0.00004 -0.00484
Rh10 0.00000 0.00000 -0.00015
Rh11 0.00000 0.00000 0.00060
Rh12 0.00000 0.00002 0.00057
Rh13 0.00000 0.00000 -0.00039
Rh14 0.00000 -0.00001 0.00000
Rh15 0.00000 0.00000 0.00004
Rh16 0.00000 0.00000 0.00067
Rh17 0.00000 0.00000 -0.00016
Rh18 0.00002 -0.00004 -0.00024
Rh19 0.00000 0.00000 0.00026
Rh20 0.00000 0.00000 -0.00027
Rh21 0.00000 0.00000 0.00147
Rh22 0.00000 0.00000 0.00019
Rh23 -0.00001 0.00000 0.00022
Rh24 -0.00001 0.00001 -0.00138
Rh25 0.00015 0.00013 -0.00127
Rh26 0.00000 0.00000 -0.00011
Rh27 0.00000 0.00000 -0.00010
Rh28 -0.00003 0.00000 0.00017
Rh29 0.00000 0.00000 0.00020
Rh30 0.00001 0.00000 0.00011
Rh31 -0.00005 0.00004 0.00083
Rh32 0.00000 0.00000 0.00008
Au1 -0.00128 0.00073 -0.02409
Au2 0.00013 0.00012 -0.00011
Au3 -0.00004 -0.00004 -0.00045
Au4 0.00004 -0.00003 0.00324
Au5 0.01307 0.01353 0.08175
Au6 0.00078 -0.00174 -0.03066
Au7 0.00080 -0.00163 -0.03056
Au8 0.00004 0.00005 0.00036
Au9 -0.00003 -0.00003 -0.00333
Au10 -0.00003 0.00004 -0.00331
Au11 -0.01189 -0.01189 0.03432
Au12 -0.00172 0.00081 -0.03124

Au6 moved by 0.00121 0.00000 0.01495
Ge1 0.00000 0.00000 0.00511
Ge2 0.00000 0.00000 -0.00020
Ge3 0.00015 0.00000 0.00786
Ge4 0.00000 0.00000 0.00099
Rh1 0.00000 0.00000 -0.00014
Rh2 0.00000 0.00000 0.00029
Rh3 0.00000 0.00000 -0.00125
Rh4 0.00000 0.00000 0.00140
Rh5 0.00000 0.00000 0.00021
Rh6 0.00000 0.00000 -0.00003
Rh7 0.00000 0.00000 0.00028
Rh8 0.00000 0.00000 0.00217
Rh9 0.00212 0.00000 0.03510
Rh10 0.00000 0.00000 -0.00013
Rh11 -0.00001 0.00000 0.00040
Rh12 -0.00006 0.00000 -0.00024
Rh13 0.00001 0.00000 -0.00046
Rh14 0.00001 0.00000 0.00001
Rh15 0.00000 0.00000 0.00005
Rh16 0.00000 0.00000 0.00064
Rh17 0.00000 0.00000 -0.00014
Rh18 0.00002 0.00000 0.00012
Rh19 0.00000 0.00000 0.00029
Rh20 0.00000 0.00000 -0.00018
Rh21 0.00000 0.00000 0.00140
Rh22 0.00000 0.00000 0.00026
Rh23 -0.00001 0.00000 0.00028
Rh24 -0.00005 0.00000 -0.00217
Rh25 -0.00023 0.00000 0.03511
Rh26 0.00000 0.00000 -0.00013
Rh27 0.00003 0.00000 0.00010
Rh28 -0.00002 0.00000 -0.00024
Rh29 0.00000 0.00000 0.00024
Rh30 0.00000 0.00000 0.00001
Rh31 0.00016 0.00000 0.00501
Rh32 0.00000 0.00000 0.00005
Au1 0.00002 0.00000 0.00428
Au2 0.00002 0.00000 -0.00046
Au3 -0.00001 0.00000 -0.00011
Au4 0.00001 0.00000 0.00362
Au5 -0.00079 0.00000 0.02839
Au6 -0.01513 0.00001 -0.11948
Au7 -0.00013 0.00000 -0.00135
Au8 0.00001 0.00000 -0.00011
Au9 -0.00002 0.00000 -0.00046
Au10 -0.00001 0.00000 -0.00376
Au11 0.00173 0.00000 0.02839
Au12 0.01216 0.00000 -0.03102

Au6 moved by -0.00121 0.00000 -0.01495
Ge1 0.00000 0.00000 0.00485
Ge2 0.00000 0.00000 -0.00015
Ge3 -0.00016 0.00000 -0.00714
Ge4 0.00000 0.00000 0.00103
Rh1 0.00000 0.00000 -0.00013
Rh2 0.00000 0.00000 0.00025
Rh3 0.00000 0.00000 -0.00101
Rh4 0.00000 0.00000 0.00137
Rh5 0.00000 0.00000 0.00016
Rh6 0.00000 0.00000 -0.00004
Rh7 0.00000 0.00000 0.00037
Rh8 0.00000 0.00000 -0.00056
Rh9 -0.00242 0.00000 -0.04138
Rh10 0.00000 0.00000 -0.00014
Rh11 0.00001 0.00000 0.00088
Rh12 0.00006 0.00000 0.00086
Rh13 -0.00001 0.00000 -0.00032
Rh14 -0.00001 0.00000 0.00012
Rh15 0.00000 0.00000 0.00007
Rh16 0.00000 0.00000 0.00066
Rh17 0.00000 0.00000 -0.00013
Rh18 -0.00002 0.00000 -0.00031
Rh19 0.00000 0.00000 0.00025
Rh20 0.00000 0.00000 -0.00043
Rh21 0.00000 0.00000 0.00138
Rh22 0.00000 0.00000 0.00016
Rh23 0.00001 0.00000 0.00037
Rh24 0.00005 0.00000 -0.00042
Rh25 0.00026 0.00000 -0.04137
Rh26 0.00000 0.00000 -0.00014
Rh27 -0.00003 0.00000 -0.00052
Rh28 0.00002 0.00000 0.00086
Rh29 0.00000 0.00000 0.00011
Rh30 0.00000 0.00000 0.00012
Rh31 -0.00016 0.00000 -0.00406
Rh32 0.00000 0.00000 0.00007
Au1 -0.00002 0.00000 -0.00198
Au2 -0.00002 0.00000 -0.00065
Au3 0.00000 0.00000 -0.00012
Au4 -0.00001 0.00000 0.00264
Au5 0.00072 0.00000 -0.02814
Au6 0.01527 -0.00001 0.11716
Au7 0.00012 0.00000 -0.00048
Au8 -0.00001 0.00000 -0.00011
Au9 0.00002 0.00000 -0.00065
Au10 0.00001 0.00000 -0.00256
Au11 -0.00154 0.00000 -0.02814
Au12 -0.01215 0.00000 0.02734

Au7 moved by 0.00121 0.00000 0.01495
Ge1 -0.00001 0.00000 0.00476
Ge2 0.00000 0.00000 -0.00010
Ge3 0.00001 0.00000 0.00111
Ge4 0.00000 0.00000 0.00107
Rh1 0.00000 0.00000 -0.00012
Rh2 0.00000 0.00000 0.00026
Rh3 0.00000 0.00000 -0.00114
Rh4 0.00001 0.00000 0.00137
Rh5 0.00000 0.00000 0.00015
Rh6 0.00000 0.00000 -0.00006
Rh7 0.00000 0.00000 0.00029
Rh8 0.00000 0.00000 0.00120
Rh9 -0.00004 0.00000 -0.00243
Rh10 0.00000 0.00000 -0.00016
Rh11 0.00000 0.00000 0.00064
Rh12 0.00001 0.00000 -0.00004
Rh13 0.00000 0.00000 -0.00040
Rh14 0.00000 0.00000 0.00003
Rh15 0.00000 0.00000 0.00006
Rh16 0.00000 0.00000 0.00062
Rh17 0.00000 0.00000 -0.00012
Rh18 0.00003 0.00000 0.00107
Rh19 0.00000 0.00000 0.00026
Rh20 0.00000 0.00000 -0.00032
Rh21 -0.00001 0.00000 0.00137
Rh22 0.00000 0.00000 0.00024
Rh23 0.00000 0.00000 0.00029
Rh24 -0.00001 0.00000 -0.00131
Rh25 0.00001 0.00000 -0.00243
Rh26 0.00000 0.00000 -0.00016
Rh27 0.00000 0.00000 -0.00022
Rh28 -0.00002 0.00000 -0.00004
Rh29 0.00000 0.00000 0.00026
Rh30 0.00001 0.00000 0.00003
Rh31 -0.00001 0.00000 0.00027
Rh32 0.00000 0.00000 0.00006
Au1 0.01187 0.00000 -0.03247
Au2 -0.00082 0.00000 0.02509
Au3 -0.00004 0.00000 -0.00021
Au4 0.00001 0.00000 0.00596
Au5 -0.00080 0.00000 0.02910
Au6 -0.00012 0.00000 -0.00220
Au7 -0.01308 0.00001 -0.08293
Au8 0.00001 0.00000 -0.00021
Au9 0.00147 0.00000 0.02510
Au10 -0.00010 0.00000 -0.00371
Au11 0.00162 0.00000 0.02909
Au12 0.00002 0.00000 0.00102

Au7 moved by -0.00121 0.00000 -0.01495
Ge1 0.00000 0.00000 0.00521
Ge2 0.00000 0.00000 -0.00024
Ge3 -0.00001 0.00000 -0.00023
Ge4 0.00000 0.00000 0.00095
Rh1 0.00000 0.00000 -0.00014
Rh2 0.00000 0.00000 0.00029
Rh3 0.00000 0.00000 -0.00113
Rh4 -0.00001 0.00000 0.00140
Rh5 0.00000 0.00000 0.00022
Rh6 0.00000 0.00000 -0.00001
Rh7 0.00000 0.00000 0.00036
Rh8 0.00000 0.00000 0.00044
Rh9 0.00004 0.00000 -0.00189
Rh10 0.00000 0.00000 -0.00011
Rh11 0.00000 0.00000 0.00063
Rh12 -0.00001 0.00000 0.00064
Rh13 0.00000 0.00000 -0.00039
Rh14 0.00000 0.00000 0.00011
Rh15 0.00000 0.00000 0.00005
Rh16 0.00000 0.00000 0.00068
Rh17 0.00000 0.00000 -0.00014
Rh18 -0.00002 0.00000 -0.00129
Rh19 0.00000 0.00000 0.00029
Rh20 0.00000 0.00000 -0.00030
Rh21 0.00001 0.00000 0.00139
Rh22 0.00000 0.00000 0.00017
Rh23 0.00000 0.00000 0.00036
Rh24 0.00001 0.00000 -0.00128
Rh25 0.00000 0.00000 -0.00189
Rh26 0.00000 0.00000 -0.00011
Rh27 0.00000 0.00000 -0.00021
Rh28 0.00001 0.00000 0.00064
Rh29 0.00000 0.00000 0.00011
Rh30 -0.00001 0.00000 0.00011
Rh31 0.00001 0.00000 0.00084
Rh32 0.00000 0.00000 0.00005
Au1 -0.01183 0.00000 0.03478
Au2 0.00077 0.00000 -0.02489
Au3 0.00004 0.00000 0.00000
Au4 -0.00001 0.00000 0.00028
Au5 0.00086 0.00000 -0.03195
Au6 0.00013 0.00000 -0.00133
Au7 0.01308 -0.00001 0.08165
Au8 0.00000 0.00000 0.00000
Au9 -0.00129 0.00000 -0.02489
Au10 0.00010 0.00000 -0.00254
Au11 -0.00184 0.00000 -0.03195
Au12 -0.00002 0.00000 -0.00471

Au10 moved by 0.00121 0.00000 0.01495
Ge1 -0.00010 0.00000 0.00586
Ge2 -0.00001 0.00000 -0.00016
Ge3 0.00002 0.00000 0.00092
Ge4 0.00000 0.00000 0.00120
Rh1 0.00000 0.00000 -0.00010
Rh2 0.00000 0.00000 0.00001
Rh3 0.00000 0.00000 -0.00123
Rh4 0.00002 0.00000 0.00232
Rh5 0.00000 0.00000 0.00011
Rh6 0.00000 0.00000 0.00002
Rh7 0.00000 0.00000 0.00035
Rh8 0.00000 0.00000 0.00099
Rh9 -0.00005 0.00000 -0.00233
Rh10 0.00000 0.00000 -0.00012
Rh11 0.00000 0.00000 0.00055
Rh12 0.00000 0.00000 0.00012
Rh13 0.00000 0.00000 -0.00046
Rh14 0.00000 0.00000 0.00012
Rh15 0.00000 0.00000 0.00006
Rh16 0.00001 0.00000 0.00036
Rh17 0.00000 0.00000 -0.00010
Rh18 0.00000 0.00000 0.00097
Rh19 0.00000 0.00000 0.00001
Rh20 0.00000 0.00000 -0.00025
Rh21 -0.00002 0.00000 0.00232
Rh22 0.00000 0.00000 0.00014
Rh23 0.00000 0.00000 0.00035
Rh24 0.00000 0.00000 -0.00139
Rh25 -0.00001 0.00000 -0.00233
Rh26 0.00000 0.00000 -0.00012
Rh27 0.00000 0.00000 -0.00022
Rh28 -0.00002 0.00000 0.00012
Rh29 0.00000 0.00000 0.00021
Rh30 0.00000 0.00000 0.00012
Rh31 0.00000 0.00000 0.00029
Rh32 0.00000 0.00000 0.00006
Au1 0.00002 0.00000 0.00374
Au2 -0.00087 0.00000 0.03022
Au3 0.00130 0.00000 0.02294
Au4 0.01176 0.00000 -0.02966
Au5 0.00003 0.00000 -0.00047
Au6 -0.00001 0.00000 -0.00235
Au7 -0.00010 0.00000 -0.00154
Au8 -0.00089 0.00000 0.02293
Au9 0.00179 0.00000 0.03022
Au10 -0.01283 0.00001 -0.08295
Au11 -0.00004 0.00000 -0.00047
Au12 0.00001 0.00000 -0.00142

Au10 moved by -0.00121 0.00000 -0.01495
Ge1 0.00009 0.00000 0.00411
Ge2 0.00001 0.00000 -0.00018
Ge3 -0.00002 0.00000 -0.00004
Ge4 0.00000 0.00000 0.00082
Rh1 0.00000 0.00000 -0.00017
Rh2 0.00000 0.00000 0.00053
Rh3 0.00000 0.00000 -0.00104
Rh4 -0.00002 0.00000 0.00043
Rh5 0.00000 0.00000 0.00026
Rh6 0.00000 0.00000 -0.00009
Rh7 0.00000 0.00000 0.00030
Rh8 0.00000 0.00000 0.00065
Rh9 0.00005 0.00000 -0.00198
Rh10 0.00000 0.00000 -0.00015
Rh11 0.00000 0.00000 0.00072
Rh12 0.00000 0.00000 0.00048
Rh13 0.00000 0.00000 -0.00033
Rh14 0.00000 0.00000 0.00001
Rh15 0.00000 0.00000 0.00006
Rh16 -0.00001 0.00000 0.00094
Rh17 0.00000 0.00000 -0.00017
Rh18 0.00000 0.00000 -0.00123
Rh19 0.00000 0.00000 0.00053
Rh20 0.00000 0.00000 -0.00037
Rh21 0.00001 0.00000 0.00043
Rh22 0.00000 0.00000 0.00027
Rh23 0.00000 0.00000 0.00030
Rh24 0.00000 0.00000 -0.00120
Rh25 0.00001 0.00000 -0.00198
Rh26 0.00000 0.00000 -0.00015
Rh27 0.00000 0.00000 -0.00021
Rh28 0.00001 0.00000 0.00048
Rh29 0.00000 0.00000 0.00015
Rh30 0.00000 0.00000 0.00001
Rh31 0.00000 0.00000 0.00082
Rh32 0.00000 0.00000 0.00006
Au1 -0.00002 0.00000 -0.00145
Au2 0.00093 0.00000 -0.03298
Au3 -0.00115 0.00000 -0.02197
Au4 -0.01166 0.00000 0.03589
Au5 -0.00004 0.00000 -0.00078
Au6 0.00001 0.00000 -0.00115
Au7 0.00010 0.00000 -0.00037
Au8 0.00084 0.00000 -0.02198
Au9 -0.00204 0.00000 -0.03299
Au10 0.01283 -0.00001 0.07772
Au11 0.00004 0.00000 -0.00078
Au12 -0.00001 0.00000 -0.00225

Au12 moved by 0.00121 0.00000 0.01495
Ge1 0.00000 0.00000 0.00485
Ge2 0.00000 0.00000 -0.00019
Ge3 0.00012 0.00000 0.00157
Ge4 0.00000 0.00000 0.00100
Rh1 0.00000 0.00000 -0.00019
Rh2 0.00000 0.00000 0.00033
Rh3 0.00000 0.00000 -0.00114
Rh4 0.00000 0.00000 0.00131
Rh5 0.00000 0.00000 0.00019
Rh6 0.00000 0.00000 -0.00008
Rh7 0.00000 0.00000 0.00041
Rh8 -0.00002 0.00000 -0.00001
Rh9 -0.00044 0.00000 0.03257
Rh10 0.00001 0.00000 -0.00015
Rh11 0.00000 0.00000 0.00073
Rh12 0.00006 0.00000 0.00170
Rh13 -0.00001 0.00000 -0.00028
Rh14 0.00000 0.00000 -0.00006
Rh15 0.00000 0.00000 0.00012
Rh16 0.00000 0.00000 0.00066
Rh17 0.00000 0.00000 -0.00019
Rh18 -0.00002 0.00000 -0.00017
Rh19 0.00000 0.00000 0.00033
Rh20 0.00000 0.00000 -0.00032
Rh21 0.00000 0.00000 0.00131
Rh22 0.00000 0.00000 0.00017
Rh23 0.00001 0.00000 0.00041
Rh24 0.00004 0.00000 -0.00127
Rh25 0.00235 0.00000 0.03257
Rh26 -0.00001 0.00000 -0.00015
Rh27 -0.00002 0.00000 -0.00036
Rh28 0.00010 0.00000 0.00170
Rh29 0.00001 0.00000 0.00003
Rh30 -0.00003 0.00000 -0.00006
Rh31 -0.00014 0.00000 0.00798
Rh32 0.00000 0.00000 0.00012
Au1 -0.00012 0.00000 0.00066
Au2 -0.00002 0.00000 -0.00059
Au3 0.00001 0.00000 0.00003
Au4 -0.00001 0.00000 0.00250
Au5 0.00173 0.00000 0.02887
Au6 0.01216 0.00000 -0.03099
Au7 0.00002 0.00000 0.00193
Au8 0.00000 0.00000 0.00003
Au9 0.00002 0.00000 -0.00059
Au10 0.00001 0.00000 -0.00273
Au11 -0.00083 0.00000 0.02886
Au12 -0.01498 0.00001 -0.11347

Au12 moved by -0.00121 0.00000 -0.01495
Ge1 0.00000 0.00000 0.00512
Ge2 0.00000 0.00000 -0.00016
Ge3 -0.00012 0.00000 -0.00086
Ge4 0.00000 0.00000 0.00102
Rh1 0.00000 0.00000 -0.00008
Rh2 0.00000 0.00000 0.00022
Rh3 0.00001 0.00000 -0.00112
Rh4 -0.00001 0.00000 0.00145
Rh5 0.00000 0.00000 0.00018
Rh6 0.00000 0.00000 0.00001
Rh7 0.00000 0.00000 0.00023
Rh8 0.00002 0.00000 0.00164
Rh9 0.00048 0.00000 -0.03862
Rh10 -0.00001 0.00000 -0.00012
Rh11 -0.00001 0.00000 0.00055
Rh12 -0.00006 0.00000 -0.00110
Rh13 0.00001 0.00000 -0.00051
Rh14 0.00000 0.00000 0.00019
Rh15 0.00000 0.00000 0.00000
Rh16 0.00000 0.00000 0.00064
Rh17 0.00000 0.00000 -0.00008
Rh18 0.00002 0.00000 -0.00006
Rh19 0.00000 0.00000 0.00022
Rh20 0.00000 0.00000 -0.00030
Rh21 0.00000 0.00000 0.00145
Rh22 0.00000 0.00000 0.00024
Rh23 -0.00001 0.00000 0.00023
Rh24 -0.00004 0.00000 -0.00130
Rh25 -0.00264 0.00000 -0.03862
Rh26 0.00001 0.00000 -0.00012
Rh27 0.00002 0.00000 -0.00007
Rh28 -0.00010 0.00000 -0.00110
Rh29 -0.00001 0.00000 0.00032
Rh30 0.00003 0.00000 0.00019
Rh31 0.00014 0.00000 -0.00701
Rh32 0.00000 0.00000 0.00000
Au1 0.00011 0.00000 0.00167
Au2 0.00002 0.00000 -0.00053
Au3 -0.00001 0.00000 -0.00024
Au4 0.00001 0.00000 0.00372
Au5 -0.00153 0.00000 -0.02866
Au6 -0.01214 0.00000 0.02737
Au7 -0.00002 0.00000 -0.00380
Au8 0.00000 0.00000 -0.00024
Au9 -0.00002 0.00000 -0.00053
Au10 -0.00001 0.00000 -0.00357
Au11 0.00077 0.00000 -0.02866
Au12 0.01510 -0.00001 0.11076
```

### The stretched cell

Its vectors, as rows in Å, are:

```
 3.8587   0.0000   0.0019
 0.0000   3.8587   0.0003
-0.0235  -0.0036  47.4794
```

It returned this stress in GPa, positive in tension:

```
2.6436  0.0000  0.0000
0.0000  2.6436  0.0000
0.0000  0.0000  2.6351
```

So its pressure is -2.6403 GPa from the relaxed cell's -0.0005, at a volume +1.20% from it. The largest force left on an atom is 3.9 meV/Å. Its displaced cells returned these forces in eV/Å, with the shifts in Å:

```
at rest
Ge1 0.00000 0.00000 -0.00061
Ge2 0.00000 0.00000 0.00094
Ge3 0.00000 0.00000 0.00004
Ge4 0.00000 0.00000 0.00124
Rh1 0.00000 0.00000 -0.00120
Rh2 0.00000 0.00000 0.00068
Rh3 0.00000 0.00000 -0.00031
Rh4 0.00000 0.00000 0.00032
Rh5 0.00000 0.00000 0.00128
Rh6 0.00000 0.00000 0.00068
Rh7 0.00000 0.00000 -0.00037
Rh8 0.00000 0.00000 -0.00111
Rh9 0.00000 0.00000 -0.00171
Rh10 0.00000 0.00000 0.00015
Rh11 0.00000 0.00000 -0.00044
Rh12 0.00000 0.00000 -0.00019
Rh13 0.00000 0.00000 0.00043
Rh14 0.00000 0.00000 0.00064
Rh15 0.00000 0.00000 -0.00026
Rh16 0.00000 0.00000 0.00177
Rh17 0.00000 0.00000 -0.00120
Rh18 0.00000 0.00000 0.00201
Rh19 0.00000 0.00000 0.00068
Rh20 0.00000 0.00000 0.00061
Rh21 0.00000 0.00000 0.00032
Rh22 0.00000 0.00000 -0.00014
Rh23 0.00000 0.00000 -0.00037
Rh24 0.00000 0.00000 0.00085
Rh25 0.00000 0.00000 -0.00171
Rh26 0.00000 0.00000 0.00015
Rh27 0.00000 0.00000 0.00027
Rh28 0.00000 0.00000 -0.00019
Rh29 0.00000 0.00000 -0.00075
Rh30 0.00000 0.00000 0.00064
Rh31 0.00000 0.00000 0.00045
Rh32 0.00000 0.00000 -0.00026
Au1 0.00000 0.00000 0.00070
Au2 0.00000 0.00000 -0.00070
Au3 0.00000 0.00000 0.00069
Au4 0.00000 0.00000 0.00386
Au5 0.00000 0.00000 -0.00008
Au6 0.00000 0.00000 -0.00182
Au7 0.00000 0.00000 -0.00099
Au8 0.00000 0.00000 0.00069
Au9 0.00000 0.00000 -0.00070
Au10 0.00000 0.00000 -0.00246
Au11 0.00000 0.00000 -0.00008
Au12 0.00000 0.00000 -0.00246

Ge1 moved by 0.00121 0.00000 0.01495
Ge1 -0.00356 0.00001 -0.10660
Ge2 0.00073 0.00000 0.02142
Ge3 0.00000 0.00000 0.00042
Ge4 0.00001 0.00000 0.00247
Rh1 0.00001 0.00000 -0.00171
Rh2 0.00000 0.00000 -0.00152
Rh3 -0.00001 0.00000 -0.00111
Rh4 0.00371 0.00000 0.03285
Rh5 0.00001 0.00000 0.00399
Rh6 0.00000 0.00000 0.00087
Rh7 0.00000 0.00000 -0.00033
Rh8 0.00000 0.00000 -0.00116
Rh9 0.00001 0.00000 -0.00203
Rh10 0.00000 0.00000 0.00008
Rh11 0.00000 0.00000 -0.00043
Rh12 0.00000 0.00000 -0.00036
Rh13 0.00000 0.00000 0.00045
Rh14 0.00000 0.00000 0.00065
Rh15 0.00000 0.00000 -0.00008
Rh16 0.00019 0.00000 0.01242
Rh17 0.00000 0.00000 -0.00171
Rh18 -0.00031 0.00000 -0.00485
Rh19 -0.00017 0.00000 -0.00152
Rh20 0.00000 0.00000 0.00118
Rh21 -0.00056 0.00000 0.03284
Rh22 0.00000 0.00000 -0.00037
Rh23 0.00000 0.00000 -0.00033
Rh24 0.00000 0.00000 0.00094
Rh25 0.00000 0.00000 -0.00203
Rh26 0.00000 0.00000 0.00008
Rh27 0.00000 0.00000 0.00024
Rh28 0.00001 0.00000 -0.00036
Rh29 0.00000 0.00000 -0.00083
Rh30 0.00000 0.00000 0.00065
Rh31 0.00000 0.00000 0.00051
Rh32 0.00001 0.00000 -0.00008
Au1 0.00001 0.00000 0.00104
Au2 0.00002 0.00000 -0.00039
Au3 0.00024 0.00000 0.00885
Au4 0.00007 0.00000 0.00487
Au5 0.00000 0.00000 -0.00013
Au6 0.00000 0.00000 -0.00173
Au7 0.00000 0.00000 -0.00133
Au8 -0.00031 0.00000 0.00885
Au9 -0.00001 0.00000 -0.00039
Au10 -0.00008 0.00000 -0.00179
Au11 0.00000 0.00000 -0.00013
Au12 0.00000 0.00000 -0.00241

Ge1 moved by -0.00121 0.00000 -0.01495
Ge1 0.00315 -0.00001 0.10181
Ge2 -0.00071 0.00000 -0.01938
Ge3 0.00000 0.00000 -0.00036
Ge4 -0.00001 0.00000 -0.00004
Rh1 -0.00001 0.00000 -0.00070
Rh2 -0.00001 0.00000 0.00298
Rh3 0.00001 0.00000 0.00050
Rh4 -0.00323 0.00000 -0.03056
Rh5 -0.00001 0.00000 -0.00146
Rh6 0.00000 0.00000 0.00049
Rh7 0.00000 0.00000 -0.00041
Rh8 0.00000 0.00000 -0.00105
Rh9 -0.00001 0.00000 -0.00139
Rh10 0.00000 0.00000 0.00022
Rh11 0.00000 0.00000 -0.00044
Rh12 0.00000 0.00000 -0.00002
Rh13 0.00000 0.00000 0.00042
Rh14 -0.00001 0.00000 0.00065
Rh15 0.00001 0.00000 -0.00045
Rh16 -0.00018 0.00000 -0.00861
Rh17 0.00000 0.00000 -0.00070
Rh18 0.00026 0.00000 0.00898
Rh19 0.00016 0.00000 0.00298
Rh20 0.00000 0.00000 0.00003
Rh21 0.00053 0.00000 -0.03057
Rh22 0.00000 0.00000 0.00009
Rh23 0.00000 0.00000 -0.00041
Rh24 0.00000 0.00000 0.00077
Rh25 0.00000 0.00000 -0.00139
Rh26 0.00000 0.00000 0.00022
Rh27 0.00000 0.00000 0.00028
Rh28 0.00000 0.00000 -0.00002
Rh29 0.00000 0.00000 -0.00068
Rh30 0.00000 0.00000 0.00065
Rh31 0.00000 0.00000 0.00040
Rh32 -0.00001 0.00000 -0.00045
Au1 0.00000 0.00000 0.00035
Au2 -0.00002 0.00000 -0.00103
Au3 -0.00027 0.00000 -0.00757
Au4 -0.00008 0.00000 0.00271
Au5 0.00000 0.00000 -0.00004
Au6 0.00000 0.00000 -0.00192
Au7 0.00000 0.00000 -0.00065
Au8 0.00033 0.00000 -0.00757
Au9 0.00001 0.00000 -0.00102
Au10 0.00008 0.00000 -0.00310
Au11 0.00000 0.00000 -0.00004
Au12 0.00000 0.00000 -0.00247

Ge2 moved by 0.00121 0.00000 0.01495
Ge1 0.00070 0.00000 0.01962
Ge2 -0.00514 0.00001 -0.10245
Ge3 0.00000 0.00000 0.00004
Ge4 0.00017 0.00000 0.00270
Rh1 0.00008 0.00000 -0.00031
Rh2 0.00195 0.00000 0.01876
Rh3 -0.00005 0.00000 -0.00396
Rh4 0.00152 0.00000 0.02245
Rh5 0.00043 0.00000 0.01984
Rh6 0.00000 0.00000 0.00166
Rh7 0.00000 0.00000 -0.00016
Rh8 0.00000 0.00000 -0.00105
Rh9 0.00000 0.00000 -0.00183
Rh10 0.00000 0.00000 -0.00011
Rh11 -0.00001 0.00000 -0.00050
Rh12 0.00000 0.00000 -0.00019
Rh13 0.00000 0.00000 0.00009
Rh14 0.00000 0.00000 0.00071
Rh15 -0.00004 0.00000 0.00015
Rh16 0.00220 0.00000 -0.01451
Rh17 -0.00007 0.00000 -0.00031
Rh18 0.00002 0.00000 0.00150
Rh19 -0.00092 0.00000 0.01875
Rh20 0.00002 0.00000 0.00094
Rh21 -0.00084 0.00000 0.02245
Rh22 -0.00001 0.00000 -0.00055
Rh23 -0.00001 0.00000 -0.00016
Rh24 -0.00001 0.00000 0.00069
Rh25 0.00000 0.00000 -0.00183
Rh26 0.00001 0.00000 -0.00011
Rh27 0.00000 0.00000 0.00014
Rh28 0.00000 0.00000 -0.00019
Rh29 0.00000 0.00000 -0.00064
Rh30 0.00000 0.00000 0.00071
Rh31 0.00000 0.00000 0.00055
Rh32 0.00002 0.00000 0.00015
Au1 0.00000 0.00000 0.00063
Au2 0.00000 0.00000 -0.00074
Au3 -0.00003 0.00000 0.00100
Au4 0.00001 0.00000 0.00355
Au5 0.00000 0.00000 -0.00002
Au6 0.00000 0.00000 -0.00183
Au7 0.00000 0.00000 -0.00093
Au8 -0.00002 0.00000 0.00100
Au9 0.00000 0.00000 -0.00074
Au10 -0.00001 0.00000 -0.00244
Au11 0.00000 0.00000 -0.00002
Au12 0.00000 0.00000 -0.00250

Ge2 moved by -0.00121 0.00000 -0.01495
Ge1 -0.00074 0.00000 -0.02118
Ge2 0.00518 -0.00001 0.10499
Ge3 0.00000 0.00000 0.00004
Ge4 -0.00017 0.00000 -0.00015
Rh1 -0.00008 0.00000 -0.00207
Rh2 -0.00168 0.00000 -0.01633
Rh3 0.00005 0.00000 0.00326
Rh4 -0.00183 0.00000 -0.02310
Rh5 -0.00041 0.00000 -0.01692
Rh6 0.00000 0.00000 -0.00027
Rh7 0.00000 0.00000 -0.00057
Rh8 0.00000 0.00000 -0.00116
Rh9 0.00000 0.00000 -0.00159
Rh10 0.00000 0.00000 0.00041
Rh11 0.00000 0.00000 -0.00036
Rh12 0.00000 0.00000 -0.00020
Rh13 0.00000 0.00000 0.00076
Rh14 0.00000 0.00000 0.00057
Rh15 0.00004 0.00000 -0.00068
Rh16 -0.00218 0.00000 0.01797
Rh17 0.00006 0.00000 -0.00207
Rh18 -0.00001 0.00000 0.00235
Rh19 0.00089 0.00000 -0.01633
Rh20 -0.00002 0.00000 0.00029
Rh21 0.00086 0.00000 -0.02309
Rh22 0.00001 0.00000 0.00026
Rh23 0.00001 0.00000 -0.00057
Rh24 0.00001 0.00000 0.00103
Rh25 0.00000 0.00000 -0.00159
Rh26 -0.00001 0.00000 0.00041
Rh27 0.00000 0.00000 0.00039
Rh28 0.00000 0.00000 -0.00020
Rh29 0.00000 0.00000 -0.00086
Rh30 -0.00001 0.00000 0.00057
Rh31 0.00000 0.00000 0.00036
Rh32 -0.00002 0.00000 -0.00068
Au1 0.00000 0.00000 0.00077
Au2 0.00000 0.00000 -0.00066
Au3 0.00003 0.00000 0.00036
Au4 -0.00001 0.00000 0.00416
Au5 0.00000 0.00000 -0.00015
Au6 0.00000 0.00000 -0.00180
Au7 0.00000 0.00000 -0.00105
Au8 0.00002 0.00000 0.00036
Au9 0.00000 0.00000 -0.00066
Au10 0.00001 0.00000 -0.00247
Au11 0.00000 0.00000 -0.00015
Au12 0.00000 0.00000 -0.00241

Ge3 moved by 0.00121 0.00000 0.01495
Ge1 0.00000 0.00000 -0.00021
Ge2 0.00000 0.00000 0.00094
Ge3 -0.00553 0.00001 -0.09865
Ge4 0.00000 0.00000 0.00152
Rh1 0.00000 0.00000 -0.00123
Rh2 -0.00001 0.00000 0.00058
Rh3 -0.00001 0.00000 -0.00033
Rh4 0.00000 0.00000 0.00035
Rh5 0.00000 0.00000 0.00117
Rh6 0.00000 0.00000 0.00044
Rh7 -0.00002 0.00000 -0.00033
Rh8 0.00030 0.00000 0.02101
Rh9 0.00304 0.00000 0.02926
Rh10 0.00000 0.00000 0.00011
Rh11 -0.00003 0.00000 -0.00457
Rh12 0.00140 0.00000 0.01606
Rh13 0.00000 0.00000 0.00169
Rh14 0.00015 0.00000 0.00002
Rh15 0.00000 0.00000 -0.00009
Rh16 0.00000 0.00000 0.00178
Rh17 0.00000 0.00000 -0.00123
Rh18 -0.00002 0.00000 0.00085
Rh19 0.00000 0.00000 0.00058
Rh20 0.00001 0.00000 0.00071
Rh21 0.00000 0.00000 0.00035
Rh22 -0.00002 0.00000 -0.00054
Rh23 0.00000 0.00000 -0.00033
Rh24 0.00010 0.00000 0.00345
Rh25 -0.00111 0.00000 0.02925
Rh26 0.00000 0.00000 0.00011
Rh27 -0.00004 0.00000 0.00189
Rh28 -0.00090 0.00000 0.01606
Rh29 0.00003 0.00000 -0.00099
Rh30 0.00004 0.00000 0.00002
Rh31 0.00229 0.00000 -0.02559
Rh32 0.00001 0.00000 -0.00009
Au1 -0.00001 0.00000 0.00019
Au2 -0.00002 0.00000 -0.00086
Au3 0.00000 0.00000 0.00090
Au4 -0.00002 0.00000 0.00344
Au5 0.00000 0.00000 0.00033
Au6 0.00016 0.00000 0.00544
Au7 0.00001 0.00000 -0.00034
Au8 -0.00001 0.00000 0.00090
Au9 0.00002 0.00000 -0.00086
Au10 0.00002 0.00000 -0.00207
Au11 0.00004 0.00000 0.00033
Au12 0.00012 0.00000 -0.00143

Ge3 moved by -0.00121 0.00000 -0.01495
Ge1 0.00000 0.00000 -0.00100
Ge2 0.00000 0.00000 0.00095
Ge3 0.00546 -0.00001 0.09825
Ge4 -0.00001 0.00000 0.00096
Rh1 0.00000 0.00000 -0.00118
Rh2 0.00001 0.00000 0.00079
Rh3 0.00001 0.00000 -0.00027
Rh4 0.00000 0.00000 0.00029
Rh5 0.00000 0.00000 0.00138
Rh6 0.00000 0.00000 0.00093
Rh7 0.00002 0.00000 -0.00041
Rh8 -0.00033 0.00000 -0.02359
Rh9 -0.00266 0.00000 -0.03122
Rh10 0.00000 0.00000 0.00019
Rh11 0.00003 0.00000 0.00375
Rh12 -0.00167 0.00000 -0.01757
Rh13 0.00000 0.00000 -0.00083
Rh14 -0.00015 0.00000 0.00128
Rh15 0.00000 0.00000 -0.00044
Rh16 0.00000 0.00000 0.00176
Rh17 0.00000 0.00000 -0.00118
Rh18 0.00002 0.00000 0.00315
Rh19 0.00000 0.00000 0.00079
Rh20 -0.00001 0.00000 0.00050
Rh21 0.00000 0.00000 0.00029
Rh22 0.00002 0.00000 0.00026
Rh23 0.00000 0.00000 -0.00041
Rh24 -0.00011 0.00000 -0.00193
Rh25 0.00109 0.00000 -0.03123
Rh26 0.00000 0.00000 0.00018
Rh27 0.00004 0.00000 -0.00135
Rh28 0.00092 0.00000 -0.01756
Rh29 -0.00003 0.00000 -0.00052
Rh30 -0.00004 0.00000 0.00128
Rh31 -0.00231 0.00000 0.02655
Rh32 -0.00001 0.00000 -0.00044
Au1 0.00001 0.00000 0.00120
Au2 0.00002 0.00000 -0.00053
Au3 0.00000 0.00000 0.00049
Au4 0.00002 0.00000 0.00427
Au5 -0.00001 0.00000 -0.00047
Au6 -0.00014 0.00000 -0.00889
Au7 -0.00001 0.00000 -0.00162
Au8 0.00001 0.00000 0.00049
Au9 -0.00002 0.00000 -0.00053
Au10 -0.00002 0.00000 -0.00285
Au11 -0.00004 0.00000 -0.00047
Au12 -0.00011 0.00000 -0.00344

Ge4 moved by 0.00121 0.00000 0.01495
Ge1 0.00001 0.00000 0.00065
Ge2 0.00017 0.00000 0.00230
Ge3 0.00000 0.00000 0.00031
Ge4 -0.00558 0.00001 -0.09964
Rh1 -0.00076 0.00000 0.02128
Rh2 -0.00087 0.00000 0.01859
Rh3 0.00009 0.00000 0.00753
Rh4 -0.00005 0.00000 0.00079
Rh5 0.00229 0.00000 -0.02016
Rh6 0.00000 0.00000 0.00146
Rh7 0.00001 0.00000 -0.00050
Rh8 0.00001 0.00000 -0.00093
Rh9 0.00000 0.00000 -0.00176
Rh10 -0.00003 0.00000 0.00042
Rh11 -0.00001 0.00000 -0.00063
Rh12 0.00000 0.00000 -0.00026
Rh13 0.00002 0.00000 0.00030
Rh14 0.00001 0.00000 0.00080
Rh15 0.00002 0.00000 -0.00148
Rh16 0.00035 0.00000 0.01672
Rh17 0.00238 0.00000 0.02129
Rh18 0.00000 0.00000 -0.00085
Rh19 0.00142 0.00000 0.01859
Rh20 0.00041 0.00000 0.02222
Rh21 0.00003 0.00000 0.00079
Rh22 -0.00007 0.00000 -0.00344
Rh23 0.00000 0.00000 -0.00050
Rh24 0.00000 0.00000 0.00077
Rh25 0.00000 0.00000 -0.00176
Rh26 -0.00002 0.00000 0.00042
Rh27 -0.00001 0.00000 -0.00002
Rh28 -0.00001 0.00000 -0.00026
Rh29 0.00002 0.00000 0.00018
Rh30 -0.00001 0.00000 0.00080
Rh31 0.00000 0.00000 0.00037
Rh32 0.00018 0.00000 -0.00148
Au1 0.00000 0.00000 0.00067
Au2 0.00000 0.00000 -0.00072
Au3 0.00000 0.00000 0.00090
Au4 0.00000 0.00000 0.00382
Au5 0.00000 0.00000 -0.00009
Au6 0.00000 0.00000 -0.00181
Au7 0.00000 0.00000 -0.00094
Au8 -0.00001 0.00000 0.00090
Au9 0.00000 0.00000 -0.00072
Au10 0.00000 0.00000 -0.00234
Au11 0.00000 0.00000 -0.00009
Au12 0.00000 0.00000 -0.00248

Ge4 moved by -0.00121 0.00000 -0.01495
Ge1 -0.00001 0.00000 -0.00186
Ge2 -0.00017 0.00000 -0.00055
Ge3 0.00000 0.00000 -0.00024
Ge4 0.00549 -0.00001 0.10146
Rh1 0.00074 0.00000 -0.02233
Rh2 0.00089 0.00000 -0.01821
Rh3 -0.00008 0.00000 -0.00787
Rh4 0.00005 0.00000 -0.00016
Rh5 -0.00232 0.00000 0.02264
Rh6 0.00000 0.00000 -0.00010
Rh7 0.00000 0.00000 -0.00023
Rh8 -0.00001 0.00000 -0.00128
Rh9 0.00000 0.00000 -0.00166
Rh10 0.00003 0.00000 -0.00013
Rh11 0.00001 0.00000 -0.00023
Rh12 0.00000 0.00000 -0.00013
Rh13 -0.00002 0.00000 0.00057
Rh14 -0.00001 0.00000 0.00050
Rh15 -0.00002 0.00000 0.00093
Rh16 -0.00038 0.00000 -0.01353
Rh17 -0.00203 0.00000 -0.02232
Rh18 0.00000 0.00000 0.00491
Rh19 -0.00167 0.00000 -0.01821
Rh20 -0.00039 0.00000 -0.02077
Rh21 -0.00003 0.00000 -0.00016
Rh22 0.00007 0.00000 0.00319
Rh23 0.00000 0.00000 -0.00023
Rh24 0.00000 0.00000 0.00094
Rh25 0.00000 0.00000 -0.00166
Rh26 0.00002 0.00000 -0.00013
Rh27 0.00001 0.00000 0.00055
Rh28 0.00001 0.00000 -0.00013
Rh29 -0.00002 0.00000 -0.00169
Rh30 0.00001 0.00000 0.00050
Rh31 0.00000 0.00000 0.00053
Rh32 -0.00018 0.00000 0.00093
Au1 0.00000 0.00000 0.00073
Au2 0.00000 0.00000 -0.00068
Au3 0.00000 0.00000 0.00048
Au4 0.00000 0.00000 0.00389
Au5 0.00000 0.00000 -0.00008
Au6 0.00000 0.00000 -0.00182
Au7 0.00000 0.00000 -0.00104
Au8 0.00001 0.00000 0.00048
Au9 0.00000 0.00000 -0.00068
Au10 0.00000 0.00000 -0.00259
Au11 0.00000 0.00000 -0.00008
Au12 0.00000 0.00000 -0.00243

Rh1 moved by 0.00120 0.00121 0.01490
Ge1 0.00001 -0.00001 -0.00111
Ge2 0.00008 -0.00006 0.00187
Ge3 0.00000 0.00000 0.00001
Ge4 -0.00072 0.00202 0.02211
Rh1 -0.01368 -0.00947 -0.15386
Rh2 0.00007 -0.00001 0.00332
Rh3 0.00303 0.00066 0.03287
Rh4 -0.00006 0.00001 -0.00002
Rh5 0.00433 -0.00087 0.05518
Rh6 0.00030 -0.00020 0.00230
Rh7 0.00004 0.00002 0.00088
Rh8 -0.00004 0.00002 -0.00137
Rh9 -0.00001 0.00000 -0.00162
Rh10 -0.00010 0.00010 -0.00164
Rh11 -0.00001 0.00005 -0.00052
Rh12 0.00000 0.00000 0.00036
Rh13 -0.00003 -0.00005 -0.00054
Rh14 -0.00006 -0.00004 -0.00002
Rh15 0.00023 -0.00016 0.00890
Rh16 -0.00010 -0.00008 0.00176
Rh17 0.00544 0.00540 -0.00967
Rh18 0.00001 0.00001 0.00234
Rh19 0.00002 0.00028 -0.00452
Rh20 0.00105 0.00197 0.03235
Rh21 0.00005 0.00002 0.00121
Rh22 -0.00005 0.00030 0.00138
Rh23 -0.00003 -0.00003 -0.00049
Rh24 0.00000 0.00000 0.00089
Rh25 0.00000 0.00000 -0.00195
Rh26 0.00002 0.00013 0.00081
Rh27 0.00006 0.00001 0.00093
Rh28 0.00004 0.00001 -0.00026
Rh29 -0.00002 -0.00005 -0.00180
Rh30 0.00002 -0.00001 0.00076
Rh31 0.00001 0.00000 0.00036
Rh32 0.00009 0.00003 0.01224
Au1 0.00000 0.00000 0.00072
Au2 0.00000 0.00000 -0.00071
Au3 0.00000 0.00000 0.00067
Au4 0.00000 0.00000 0.00386
Au5 0.00000 0.00000 -0.00010
Au6 0.00000 0.00000 -0.00182
Au7 0.00000 0.00000 -0.00098
Au8 0.00000 0.00000 0.00060
Au9 0.00000 0.00000 -0.00069
Au10 0.00000 0.00000 -0.00242
Au11 0.00000 0.00000 -0.00006
Au12 0.00000 0.00000 -0.00251

Rh1 moved by -0.00120 -0.00121 -0.01490
Ge1 -0.00001 0.00000 -0.00011
Ge2 -0.00008 0.00007 0.00011
Ge3 0.00000 0.00000 0.00006
Ge4 0.00078 -0.00240 -0.02137
Rh1 0.01379 0.00948 0.15073
Rh2 -0.00012 0.00001 -0.00220
Rh3 -0.00261 -0.00068 -0.03116
Rh4 0.00005 -0.00001 0.00065
Rh5 -0.00492 0.00096 -0.05487
Rh6 -0.00029 0.00020 -0.00102
Rh7 -0.00004 -0.00002 -0.00159
Rh8 0.00004 -0.00001 -0.00084
Rh9 0.00001 0.00000 -0.00180
Rh10 0.00010 -0.00010 0.00196
Rh11 0.00001 -0.00005 -0.00033
Rh12 0.00000 0.00000 -0.00076
Rh13 0.00003 0.00005 0.00141
Rh14 0.00006 0.00004 0.00130
Rh15 -0.00020 0.00018 -0.00888
Rh16 0.00011 0.00008 0.00171
Rh17 -0.00547 -0.00549 0.00724
Rh18 -0.00002 -0.00001 0.00167
Rh19 -0.00001 -0.00025 0.00608
Rh20 -0.00104 -0.00169 -0.02940
Rh21 -0.00006 -0.00002 -0.00058
Rh22 0.00005 -0.00028 -0.00171
Rh23 0.00003 0.00004 -0.00021
Rh24 0.00000 0.00000 0.00085
Rh25 0.00000 0.00000 -0.00147
Rh26 -0.00002 -0.00013 -0.00048
Rh27 -0.00007 -0.00001 -0.00046
Rh28 -0.00004 -0.00001 -0.00014
Rh29 0.00002 0.00004 0.00022
Rh30 -0.00002 0.00001 0.00054
Rh31 -0.00001 0.00000 0.00057
Rh32 -0.00005 0.00001 -0.01246
Au1 0.00000 0.00000 0.00068
Au2 0.00000 0.00000 -0.00069
Au3 0.00000 0.00000 0.00071
Au4 0.00000 0.00000 0.00385
Au5 0.00000 0.00000 -0.00007
Au6 0.00000 0.00000 -0.00181
Au7 0.00000 0.00000 -0.00100
Au8 -0.00001 0.00000 0.00079
Au9 0.00000 0.00000 -0.00071
Au10 0.00000 0.00000 -0.00250
Au11 0.00000 0.00000 -0.00011
Au12 0.00000 0.00000 -0.00240

Rh2 moved by 0.00120 0.00121 0.01490
Ge1 0.00000 -0.00017 -0.00278
Ge2 0.00166 -0.00088 0.01792
Ge3 -0.00001 0.00000 -0.00007
Ge4 -0.00090 0.00168 0.02004
Rh1 0.00011 -0.00002 0.00177
Rh2 -0.01312 -0.01258 -0.12390
Rh3 0.00042 -0.00007 0.00489
Rh4 0.00031 0.00058 0.00481
Rh5 0.00437 -0.00027 0.05466
Rh6 -0.00007 0.00002 -0.00093
Rh7 0.00001 0.00002 -0.00073
Rh8 0.00000 -0.00001 -0.00127
Rh9 0.00001 0.00000 -0.00168
Rh10 0.00006 -0.00002 0.00098
Rh11 0.00000 0.00001 -0.00042
Rh12 0.00000 0.00000 -0.00016
Rh13 0.00001 0.00000 0.00094
Rh14 -0.00001 -0.00002 0.00079
Rh15 -0.00004 -0.00005 -0.00084
Rh16 -0.00026 0.00376 0.05466
Rh17 0.00026 0.00001 -0.00657
Rh18 -0.00012 0.00045 0.00719
Rh19 0.00770 0.00774 -0.01907
Rh20 -0.00020 0.00003 -0.00039
Rh21 -0.00018 -0.00028 -0.00586
Rh22 0.00005 0.00000 0.00046
Rh23 -0.00002 -0.00001 -0.00033
Rh24 0.00000 0.00002 0.00087
Rh25 0.00000 0.00000 -0.00167
Rh26 -0.00001 -0.00001 -0.00002
Rh27 0.00000 0.00000 0.00026
Rh28 0.00001 0.00000 -0.00018
Rh29 -0.00002 0.00002 -0.00115
Rh30 0.00003 0.00000 0.00070
Rh31 0.00000 0.00000 0.00060
Rh32 0.00000 0.00000 -0.00024
Au1 0.00000 0.00000 0.00079
Au2 0.00000 0.00000 -0.00077
Au3 0.00002 0.00005 0.00140
Au4 0.00000 0.00000 0.00390
Au5 0.00000 0.00000 -0.00017
Au6 0.00000 0.00000 -0.00182
Au7 0.00000 0.00000 -0.00099
Au8 -0.00003 -0.00001 0.00025
Au9 0.00000 0.00000 -0.00069
Au10 0.00000 0.00000 -0.00267
Au11 0.00000 0.00000 -0.00007
Au12 0.00000 0.00000 -0.00240

Rh2 moved by -0.00120 -0.00121 -0.01490
Ge1 0.00000 0.00017 0.00169
Ge2 -0.00196 0.00092 -0.01706
Ge3 0.00001 0.00000 0.00014
Ge4 0.00086 -0.00141 -0.01665
Rh1 -0.00008 0.00000 -0.00375
Rh2 0.01277 0.01296 0.12546
Rh3 -0.00042 0.00007 -0.00551
Rh4 -0.00029 -0.00061 -0.00447
Rh5 -0.00373 0.00022 -0.04976
Rh6 0.00007 -0.00002 0.00235
Rh7 -0.00001 -0.00001 0.00001
Rh8 0.00000 0.00001 -0.00093
Rh9 -0.00001 0.00000 -0.00173
Rh10 -0.00005 0.00002 -0.00063
Rh11 0.00000 -0.00001 -0.00042
Rh12 0.00000 0.00000 -0.00022
Rh13 -0.00001 0.00000 -0.00011
Rh14 0.00001 0.00002 0.00049
Rh15 0.00003 0.00005 0.00016
Rh16 0.00032 -0.00438 -0.05378
Rh17 -0.00027 -0.00002 0.00402
Rh18 0.00012 -0.00047 -0.00325
Rh19 -0.00776 -0.00770 0.02052
Rh20 0.00019 -0.00004 0.00156
Rh21 0.00019 0.00030 0.00671
Rh22 -0.00005 0.00000 -0.00072
Rh23 0.00002 0.00001 -0.00042
Rh24 0.00000 -0.00002 0.00084
Rh25 0.00000 0.00000 -0.00173
Rh26 0.00001 0.00001 0.00028
Rh27 0.00000 0.00000 0.00026
Rh28 -0.00001 0.00000 -0.00022
Rh29 0.00002 -0.00002 -0.00035
Rh30 -0.00003 0.00000 0.00060
Rh31 0.00000 0.00000 0.00032
Rh32 0.00001 0.00000 -0.00023
Au1 0.00000 0.00000 0.00061
Au2 0.00000 0.00000 -0.00063
Au3 -0.00002 -0.00005 0.00002
Au4 0.00000 0.00000 0.00382
Au5 0.00000 0.00000 0.00000
Au6 0.00000 0.00000 -0.00181
Au7 0.00000 0.00000 -0.00099
Au8 0.00003 0.00001 0.00112
Au9 0.00000 0.00000 -0.00071
Au10 0.00000 0.00000 -0.00226
Au11 0.00000 0.00000 -0.00010
Au12 0.00000 0.00000 -0.00252

Rh3 moved by 0.00121 0.00000 0.01495
Ge1 -0.00001 0.00000 -0.00143
Ge2 -0.00005 0.00000 -0.00269
Ge3 -0.00001 0.00000 0.00000
Ge4 0.00007 0.00000 0.00873
Rh1 0.00263 0.00000 0.02973
Rh2 0.00041 0.00000 0.00592
Rh3 -0.01213 0.00001 -0.19121
Rh4 0.00003 0.00000 0.00054
Rh5 -0.00016 0.00000 0.01966
Rh6 -0.00008 0.00000 0.01275
Rh7 -0.00009 0.00000 -0.00130
Rh8 0.00000 0.00000 -0.00134
Rh9 0.00001 0.00000 -0.00180
Rh10 0.00029 0.00000 0.00091
Rh11 -0.00004 0.00000 0.00127
Rh12 -0.00002 0.00000 -0.00023
Rh13 0.00000 0.00000 -0.00036
Rh14 -0.00001 0.00000 0.00084
Rh15 0.00313 0.00000 0.03723
Rh16 -0.00001 0.00000 0.00034
Rh17 0.00067 0.00000 0.02974
Rh18 -0.00001 0.00000 0.00289
Rh19 -0.00007 0.00000 0.00592
Rh20 0.00446 0.00000 0.00080
Rh21 0.00003 0.00000 0.00054
Rh22 0.00016 0.00000 0.00983
Rh23 0.00002 0.00000 -0.00130
Rh24 0.00000 0.00000 0.00080
Rh25 0.00001 0.00000 -0.00180
Rh26 -0.00007 0.00000 0.00091
Rh27 0.00003 0.00000 -0.00026
Rh28 0.00000 0.00000 -0.00023
Rh29 0.00002 0.00000 -0.00044
Rh30 0.00005 0.00000 0.00084
Rh31 0.00000 0.00000 0.00068
Rh32 0.00071 0.00000 0.03721
Au1 0.00000 0.00000 0.00068
Au2 0.00000 0.00000 -0.00069
Au3 0.00000 0.00000 0.00062
Au4 0.00000 0.00000 0.00384
Au5 0.00000 0.00000 -0.00006
Au6 0.00000 0.00000 -0.00193
Au7 0.00000 0.00000 -0.00099
Au8 0.00001 0.00000 0.00062
Au9 0.00000 0.00000 -0.00069
Au10 0.00000 0.00000 -0.00256
Au11 0.00000 0.00000 -0.00006
Au12 0.00000 0.00000 -0.00246

Rh3 moved by -0.00121 0.00000 -0.01495
Ge1 0.00001 0.00000 0.00018
Ge2 0.00005 0.00000 0.00453
Ge3 0.00001 0.00000 0.00006
Ge4 -0.00009 0.00000 -0.00666
Rh1 -0.00303 0.00000 -0.03451
Rh2 -0.00043 0.00000 -0.00452
Rh3 0.01213 -0.00001 0.19124
Rh4 -0.00004 0.00000 0.00014
Rh5 0.00011 0.00000 -0.01713
Rh6 0.00010 0.00000 -0.01111
Rh7 0.00009 0.00000 0.00060
Rh8 0.00001 0.00000 -0.00083
Rh9 -0.00001 0.00000 -0.00162
Rh10 -0.00028 0.00000 -0.00062
Rh11 0.00004 0.00000 -0.00212
Rh12 0.00001 0.00000 -0.00016
Rh13 -0.00001 0.00000 0.00116
Rh14 0.00001 0.00000 0.00044
Rh15 -0.00271 0.00000 -0.03574
Rh16 0.00001 0.00000 0.00316
Rh17 -0.00064 0.00000 -0.03450
Rh18 0.00001 0.00000 0.00115
Rh19 0.00007 0.00000 -0.00452
Rh20 -0.00447 0.00000 0.00038
Rh21 -0.00003 0.00000 0.00014
Rh22 -0.00014 0.00000 -0.00979
Rh23 -0.00002 0.00000 0.00060
Rh24 0.00000 0.00000 0.00093
Rh25 0.00000 0.00000 -0.00162
Rh26 0.00007 0.00000 -0.00062
Rh27 -0.00003 0.00000 0.00069
Rh28 0.00000 0.00000 -0.00017
Rh29 -0.00002 0.00000 -0.00106
Rh30 -0.00005 0.00000 0.00044
Rh31 0.00000 0.00000 0.00023
Rh32 -0.00074 0.00000 -0.03575
Au1 0.00000 0.00000 0.00072
Au2 0.00000 0.00000 -0.00071
Au3 0.00000 0.00000 0.00077
Au4 0.00000 0.00000 0.00387
Au5 0.00000 0.00000 -0.00011
Au6 0.00000 0.00000 -0.00170
Au7 0.00000 0.00000 -0.00098
Au8 -0.00001 0.00000 0.00077
Au9 0.00000 0.00000 -0.00071
Au10 0.00000 0.00000 -0.00236
Au11 0.00000 0.00000 -0.00011
Au12 0.00000 0.00000 -0.00245

Rh4 moved by 0.00120 0.00121 0.01490
Ge1 0.00318 -0.00051 0.03008
Ge2 0.00184 -0.00086 0.02436
Ge3 0.00000 0.00000 0.00007
Ge4 -0.00005 0.00003 0.00162
Rh1 -0.00005 0.00001 -0.00153
Rh2 0.00029 0.00061 0.00546
Rh3 0.00004 0.00003 -0.00011
Rh4 -0.01202 -0.01633 -0.13941
Rh5 -0.00008 -0.00016 0.00146
Rh6 -0.00001 -0.00001 0.00069
Rh7 0.00000 0.00000 -0.00031
Rh8 0.00001 -0.00001 -0.00101
Rh9 0.00000 0.00001 -0.00173
Rh10 0.00002 0.00000 -0.00001
Rh11 -0.00001 0.00000 -0.00041
Rh12 0.00001 0.00000 -0.00013
Rh13 0.00001 0.00000 0.00040
Rh14 0.00000 0.00000 0.00071
Rh15 0.00001 0.00000 -0.00011
Rh16 -0.00072 0.00574 0.06160
Rh17 0.00002 0.00006 -0.00029
Rh18 -0.00096 0.00294 0.03485
Rh19 -0.00030 -0.00020 -0.00567
Rh20 -0.00002 0.00000 0.00046
Rh21 0.00858 0.00855 -0.00772
Rh22 0.00000 0.00001 -0.00002
Rh23 0.00000 0.00000 -0.00043
Rh24 -0.00001 0.00001 0.00086
Rh25 0.00000 0.00001 -0.00154
Rh26 0.00000 -0.00001 0.00030
Rh27 0.00000 0.00000 0.00019
Rh28 -0.00001 0.00000 -0.00035
Rh29 -0.00001 0.00000 -0.00072
Rh30 0.00001 0.00000 0.00062
Rh31 0.00000 0.00000 0.00030
Rh32 -0.00001 0.00000 -0.00067
Au1 -0.00001 0.00001 0.00072
Au2 -0.00001 -0.00001 -0.00069
Au3 0.00022 0.00005 0.00030
Au4 -0.00002 0.00004 0.00432
Au5 0.00000 0.00000 -0.00005
Au6 0.00000 0.00000 -0.00180
Au7 0.00001 -0.00001 -0.00102
Au8 0.00005 -0.00002 0.00127
Au9 0.00001 0.00001 -0.00059
Au10 0.00002 -0.00001 -0.00163
Au11 0.00000 0.00000 -0.00018
Au12 0.00000 0.00000 -0.00252

Rh4 moved by -0.00120 -0.00121 -0.01490
Ge1 -0.00373 0.00055 -0.03315
Ge2 -0.00150 0.00082 -0.02105
Ge3 0.00000 0.00000 0.00001
Ge4 0.00005 -0.00003 0.00067
Rh1 0.00006 -0.00001 -0.00087
Rh2 -0.00030 -0.00058 -0.00382
Rh3 -0.00003 -0.00003 -0.00051
Rh4 0.01217 0.01612 0.13975
Rh5 0.00007 0.00016 0.00118
Rh6 0.00001 0.00001 0.00068
Rh7 0.00000 0.00000 -0.00044
Rh8 0.00000 0.00001 -0.00120
Rh9 0.00000 -0.00001 -0.00169
Rh10 -0.00002 0.00000 0.00031
Rh11 0.00001 0.00000 -0.00045
Rh12 -0.00001 0.00000 -0.00025
Rh13 -0.00001 0.00000 0.00049
Rh14 0.00000 0.00000 0.00057
Rh15 -0.00001 0.00000 -0.00041
Rh16 0.00069 -0.00510 -0.05541
Rh17 -0.00002 -0.00005 -0.00209
Rh18 0.00106 -0.00333 -0.03288
Rh19 0.00028 0.00018 0.00691
Rh20 0.00002 0.00000 0.00075
Rh21 -0.00856 -0.00859 0.00830
Rh22 0.00000 -0.00001 -0.00027
Rh23 0.00000 0.00000 -0.00032
Rh24 0.00001 -0.00001 0.00085
Rh25 0.00000 -0.00001 -0.00188
Rh26 0.00000 0.00001 -0.00001
Rh27 0.00000 0.00000 0.00035
Rh28 0.00001 0.00000 -0.00003
Rh29 0.00001 0.00000 -0.00079
Rh30 -0.00001 0.00000 0.00067
Rh31 0.00000 0.00000 0.00060
Rh32 0.00001 0.00000 0.00015
Au1 0.00001 -0.00001 0.00068
Au2 0.00001 0.00001 -0.00070
Au3 -0.00022 -0.00007 0.00110
Au4 0.00001 -0.00005 0.00335
Au5 0.00000 0.00000 -0.00013
Au6 0.00000 0.00000 -0.00184
Au7 -0.00001 0.00001 -0.00095
Au8 -0.00005 0.00002 0.00024
Au9 -0.00001 -0.00001 -0.00079
Au10 -0.00001 0.00001 -0.00329
Au11 0.00000 0.00000 0.00001
Au12 0.00000 0.00000 -0.00240

Rh5 moved by 0.00121 0.00000 0.01495
Ge1 0.00001 0.00000 0.00212
Ge2 0.00041 0.00000 0.01921
Ge3 0.00000 0.00000 -0.00007
Ge4 0.00232 0.00000 -0.02013
Rh1 0.00490 0.00000 0.05509
Rh2 0.00379 0.00000 0.05207
Rh3 -0.00012 0.00000 0.01816
Rh4 -0.00008 0.00000 0.00041
Rh5 -0.01078 0.00002 -0.25600
Rh6 0.00008 0.00000 -0.00085
Rh7 0.00001 0.00000 -0.00027
Rh8 0.00000 0.00000 -0.00085
Rh9 0.00000 0.00000 -0.00152
Rh10 -0.00004 0.00000 -0.00052
Rh11 -0.00001 0.00000 -0.00030
Rh12 0.00001 0.00000 -0.00035
Rh13 -0.00002 0.00000 0.00070
Rh14 0.00002 0.00000 0.00069
Rh15 0.00025 0.00000 -0.00070
Rh16 0.00035 0.00000 0.02191
Rh17 -0.00098 0.00000 0.05507
Rh18 -0.00001 0.00000 -0.00059
Rh19 -0.00023 0.00000 0.05209
Rh20 0.00030 0.00000 0.00895
Rh21 -0.00016 0.00000 0.00041
Rh22 0.00003 0.00000 0.00074
Rh23 0.00002 0.00000 -0.00027
Rh24 -0.00001 0.00000 0.00088
Rh25 0.00001 0.00000 -0.00152
Rh26 0.00000 0.00000 -0.00052
Rh27 -0.00001 0.00000 -0.00046
Rh28 0.00000 0.00000 -0.00035
Rh29 -0.00001 0.00000 0.00013
Rh30 0.00000 0.00000 0.00069
Rh31 0.00000 0.00000 0.00025
Rh32 0.00001 0.00000 -0.00070
Au1 0.00000 0.00000 0.00068
Au2 0.00000 0.00000 -0.00068
Au3 -0.00002 0.00000 0.00058
Au4 0.00000 0.00000 0.00383
Au5 0.00000 0.00000 -0.00007
Au6 0.00000 0.00000 -0.00180
Au7 0.00000 0.00000 -0.00103
Au8 0.00000 0.00000 0.00058
Au9 0.00000 0.00000 -0.00068
Au10 0.00000 0.00000 -0.00252
Au11 0.00000 0.00000 -0.00007
Au12 0.00000 0.00000 -0.00243

Rh5 moved by -0.00121 0.00000 -0.01495
Ge1 -0.00001 0.00000 -0.00334
Ge2 -0.00043 0.00000 -0.01754
Ge3 0.00000 0.00000 0.00014
Ge4 -0.00229 0.00000 0.02267
Rh1 -0.00438 0.00000 -0.05532
Rh2 -0.00434 0.00000 -0.05270
Rh3 0.00015 0.00000 -0.01863
Rh4 0.00008 0.00000 0.00013
Rh5 0.01078 -0.00002 0.25846
Rh6 -0.00008 0.00000 0.00237
Rh7 0.00000 0.00000 -0.00044
Rh8 0.00001 0.00000 -0.00134
Rh9 0.00000 0.00000 -0.00189
Rh10 0.00004 0.00000 0.00080
Rh11 0.00001 0.00000 -0.00058
Rh12 -0.00001 0.00000 -0.00004
Rh13 0.00002 0.00000 0.00013
Rh14 -0.00002 0.00000 0.00059
Rh15 -0.00024 0.00000 0.00010
Rh16 -0.00039 0.00000 -0.01885
Rh17 0.00091 0.00000 -0.05533
Rh18 0.00001 0.00000 0.00461
Rh19 0.00031 0.00000 -0.05268
Rh20 -0.00028 0.00000 -0.00727
Rh21 0.00016 0.00000 0.00013
Rh22 -0.00002 0.00000 -0.00105
Rh23 -0.00002 0.00000 -0.00044
Rh24 0.00001 0.00000 0.00081
Rh25 -0.00001 0.00000 -0.00189
Rh26 0.00000 0.00000 0.00080
Rh27 0.00001 0.00000 0.00096
Rh28 0.00000 0.00000 -0.00004
Rh29 0.00001 0.00000 -0.00164
Rh30 0.00000 0.00000 0.00059
Rh31 0.00000 0.00000 0.00070
Rh32 -0.00001 0.00000 0.00010
Au1 0.00000 0.00000 0.00072
Au2 0.00000 0.00000 -0.00072
Au3 0.00002 0.00000 0.00081
Au4 0.00000 0.00000 0.00389
Au5 0.00000 0.00000 -0.00011
Au6 0.00000 0.00000 -0.00183
Au7 0.00000 0.00000 -0.00096
Au8 0.00000 0.00000 0.00081
Au9 0.00000 0.00000 -0.00072
Au10 0.00000 0.00000 -0.00241
Au11 0.00000 0.00000 -0.00011
Au12 0.00000 0.00000 -0.00248

Rh6 moved by 0.00121 0.00000 0.01495
Ge1 0.00000 0.00000 -0.00042
Ge2 0.00000 0.00000 0.00191
Ge3 0.00000 0.00000 -0.00021
Ge4 0.00000 0.00000 0.00202
Rh1 0.00029 0.00000 0.00048
Rh2 -0.00006 0.00000 -0.00095
Rh3 -0.00010 0.00000 0.01146
Rh4 -0.00001 0.00000 0.00032
Rh5 0.00008 0.00000 -0.00033
Rh6 -0.01192 0.00001 -0.19263
Rh7 0.00035 0.00000 0.00028
Rh8 -0.00005 0.00000 -0.00032
Rh9 0.00003 0.00000 -0.00181
Rh10 0.00292 0.00000 0.03670
Rh11 0.00005 0.00000 -0.00215
Rh12 0.00002 0.00000 0.00049
Rh13 -0.00020 0.00000 0.01107
Rh14 -0.00005 0.00000 -0.00004
Rh15 0.00270 0.00000 0.03466
Rh16 0.00001 0.00000 0.00203
Rh17 -0.00020 0.00000 0.00048
Rh18 0.00001 0.00000 0.00166
Rh19 0.00002 0.00000 -0.00095
Rh20 0.00024 0.00000 0.01164
Rh21 -0.00001 0.00000 0.00032
Rh22 0.00388 0.00000 0.00263
Rh23 -0.00012 0.00000 0.00028
Rh24 0.00004 0.00000 0.00047
Rh25 -0.00003 0.00000 -0.00181
Rh26 0.00089 0.00000 0.03669
Rh27 0.00007 0.00000 0.00119
Rh28 0.00004 0.00000 0.00049
Rh29 0.00025 0.00000 0.01291
Rh30 -0.00007 0.00000 -0.00004
Rh31 -0.00003 0.00000 0.00021
Rh32 0.00096 0.00000 0.03467
Au1 0.00000 0.00000 0.00068
Au2 0.00000 0.00000 -0.00068
Au3 0.00000 0.00000 0.00070
Au4 0.00000 0.00000 0.00382
Au5 0.00000 0.00000 -0.00010
Au6 0.00000 0.00000 -0.00182
Au7 0.00000 0.00000 -0.00102
Au8 0.00000 0.00000 0.00070
Au9 0.00000 0.00000 -0.00068
Au10 0.00000 0.00000 -0.00242
Au11 0.00000 0.00000 -0.00010
Au12 0.00000 0.00000 -0.00249

Rh6 moved by -0.00121 0.00000 -0.01495
Ge1 0.00000 0.00000 -0.00080
Ge2 0.00000 0.00000 -0.00002
Ge3 0.00000 0.00000 0.00028
Ge4 0.00000 0.00000 0.00046
Rh1 -0.00031 0.00000 -0.00286
Rh2 0.00007 0.00000 0.00234
Rh3 0.00008 0.00000 -0.01240
Rh4 0.00001 0.00000 0.00032
Rh5 -0.00008 0.00000 0.00289
Rh6 0.01191 -0.00001 0.19405
Rh7 -0.00033 0.00000 -0.00105
Rh8 0.00005 0.00000 -0.00190
Rh9 -0.00003 0.00000 -0.00161
Rh10 -0.00255 0.00000 -0.03399
Rh11 -0.00005 0.00000 0.00129
Rh12 -0.00002 0.00000 -0.00091
Rh13 0.00022 0.00000 -0.00994
Rh14 0.00005 0.00000 0.00135
Rh15 -0.00308 0.00000 -0.03752
Rh16 -0.00001 0.00000 0.00151
Rh17 0.00020 0.00000 -0.00286
Rh18 -0.00001 0.00000 0.00235
Rh19 -0.00002 0.00000 0.00234
Rh20 -0.00027 0.00000 -0.01072
Rh21 0.00001 0.00000 0.00032
Rh22 -0.00386 0.00000 -0.00295
Rh23 0.00012 0.00000 -0.00105
Rh24 -0.00004 0.00000 0.00127
Rh25 0.00003 0.00000 -0.00161
Rh26 -0.00091 0.00000 -0.03400
Rh27 -0.00007 0.00000 -0.00070
Rh28 -0.00004 0.00000 -0.00091
Rh29 -0.00023 0.00000 -0.01424
Rh30 0.00006 0.00000 0.00134
Rh31 0.00003 0.00000 0.00073
Rh32 -0.00093 0.00000 -0.03751
Au1 0.00000 0.00000 0.00072
Au2 0.00000 0.00000 -0.00072
Au3 0.00000 0.00000 0.00069
Au4 0.00000 0.00000 0.00390
Au5 0.00000 0.00000 -0.00007
Au6 0.00000 0.00000 -0.00181
Au7 0.00000 0.00000 -0.00096
Au8 0.00000 0.00000 0.00069
Au9 0.00000 0.00000 -0.00072
Au10 0.00000 0.00000 -0.00250
Au11 0.00000 0.00000 -0.00007
Au12 0.00000 0.00000 -0.00242

Rh7 moved by 0.00120 0.00121 0.01490
Ge1 0.00000 0.00000 -0.00057
Ge2 0.00000 -0.00001 0.00114
Ge3 -0.00002 0.00000 0.00007
Ge4 0.00000 0.00000 0.00111
Rh1 0.00004 0.00002 0.00002
Rh2 0.00001 0.00002 0.00032
Rh3 -0.00009 0.00002 -0.00126
Rh4 0.00000 0.00000 0.00039
Rh5 0.00000 0.00001 0.00136
Rh6 0.00033 -0.00012 0.00137
Rh7 -0.01213 -0.01169 -0.19226
Rh8 0.00031 -0.00009 -0.00123
Rh9 0.00000 0.00004 -0.00095
Rh10 -0.00018 -0.00022 0.01204
Rh11 0.00308 0.00077 0.03544
Rh12 0.00006 -0.00006 -0.00168
Rh13 0.00292 0.00088 0.03675
Rh14 -0.00013 -0.00011 0.01167
Rh15 0.00007 0.00004 -0.00173
Rh16 -0.00001 0.00001 0.00177
Rh17 -0.00004 -0.00003 -0.00133
Rh18 -0.00001 0.00000 0.00193
Rh19 -0.00001 -0.00002 0.00074
Rh20 -0.00002 -0.00009 -0.00009
Rh21 0.00000 0.00000 0.00027
Rh22 -0.00012 0.00033 0.00076
Rh23 0.00391 0.00392 0.00098
Rh24 -0.00010 0.00032 0.00171
Rh25 -0.00003 0.00002 -0.00201
Rh26 0.00014 0.00018 0.01247
Rh27 0.00084 0.00288 0.03581
Rh28 0.00004 0.00014 0.00013
Rh29 0.00086 0.00273 0.03281
Rh30 0.00020 0.00018 0.01533
Rh31 0.00000 -0.00011 -0.00016
Rh32 0.00005 0.00003 0.00019
Au1 0.00000 0.00000 0.00070
Au2 0.00000 0.00000 -0.00073
Au3 0.00000 0.00000 0.00068
Au4 0.00000 0.00000 0.00385
Au5 0.00000 0.00000 -0.00014
Au6 0.00000 -0.00001 -0.00186
Au7 0.00000 0.00000 -0.00102
Au8 0.00000 0.00000 0.00067
Au9 0.00000 0.00000 -0.00065
Au10 0.00000 0.00000 -0.00245
Au11 0.00000 0.00001 0.00002
Au12 0.00000 0.00001 -0.00238

Rh7 moved by -0.00120 -0.00121 -0.01490
Ge1 0.00000 0.00000 -0.00065
Ge2 0.00000 0.00001 0.00073
Ge3 0.00002 0.00000 0.00000
Ge4 -0.00001 0.00000 0.00137
Rh1 -0.00004 -0.00002 -0.00245
Rh2 -0.00001 -0.00001 0.00106
Rh3 0.00009 -0.00002 0.00063
Rh4 0.00000 0.00000 0.00026
Rh5 -0.00001 -0.00002 0.00119
Rh6 -0.00035 0.00012 0.00005
Rh7 0.01215 0.01171 0.19165
Rh8 -0.00030 0.00010 -0.00093
Rh9 0.00000 -0.00004 -0.00247
Rh10 0.00016 0.00020 -0.01211
Rh11 -0.00269 -0.00080 -0.03412
Rh12 -0.00006 0.00005 0.00126
Rh13 -0.00332 -0.00087 -0.03816
Rh14 0.00014 0.00012 -0.01022
Rh15 -0.00007 -0.00004 0.00123
Rh16 0.00000 -0.00001 0.00177
Rh17 0.00003 0.00003 -0.00106
Rh18 0.00001 0.00000 0.00207
Rh19 0.00001 0.00002 0.00065
Rh20 0.00002 0.00010 0.00130
Rh21 0.00000 0.00000 0.00038
Rh22 0.00012 -0.00035 -0.00094
Rh23 -0.00391 -0.00391 -0.00170
Rh24 0.00010 -0.00031 -0.00001
Rh25 0.00003 -0.00002 -0.00141
Rh26 -0.00017 -0.00021 -0.01245
Rh27 -0.00086 -0.00251 -0.03292
Rh28 -0.00004 -0.00014 -0.00052
Rh29 -0.00084 -0.00311 -0.03668
Rh30 -0.00016 -0.00015 -0.01379
Rh31 0.00000 0.00011 0.00109
Rh32 -0.00005 -0.00004 -0.00072
Au1 0.00000 0.00000 0.00070
Au2 0.00000 0.00000 -0.00067
Au3 0.00000 0.00000 0.00071
Au4 0.00000 0.00000 0.00386
Au5 0.00000 0.00000 -0.00003
Au6 0.00001 0.00000 -0.00177
Au7 0.00000 0.00000 -0.00096
Au8 0.00000 0.00000 0.00071
Au9 0.00000 0.00000 -0.00074
Au10 0.00000 0.00000 -0.00247
Au11 0.00000 -0.00001 -0.00018
Au12 0.00000 -0.00001 -0.00254

Rh8 moved by 0.00121 0.00000 0.01495
Ge1 0.00000 0.00000 -0.00066
Ge2 0.00000 0.00000 0.00099
Ge3 0.00032 0.00000 0.02247
Ge4 0.00001 0.00000 0.00142
Rh1 -0.00004 0.00000 -0.00149
Rh2 0.00000 0.00000 0.00052
Rh3 -0.00001 0.00000 -0.00059
Rh4 0.00001 0.00000 0.00042
Rh5 -0.00001 0.00000 0.00152
Rh6 -0.00005 0.00000 0.00150
Rh7 0.00030 0.00000 -0.00046
Rh8 -0.01233 0.00002 -0.20397
Rh9 -0.00002 0.00000 -0.00335
Rh10 -0.00008 0.00000 -0.00068
Rh11 -0.00011 0.00000 0.01206
Rh12 0.00220 0.00000 0.03412
Rh13 0.00004 0.00000 -0.00065
Rh14 0.00296 0.00000 0.04081
Rh15 -0.00001 0.00000 -0.00021
Rh16 0.00000 0.00000 0.00183
Rh17 0.00002 0.00000 -0.00149
Rh18 0.00000 0.00000 0.00184
Rh19 -0.00001 0.00000 0.00052
Rh20 0.00000 0.00000 0.00123
Rh21 -0.00001 0.00000 0.00042
Rh22 0.00004 0.00000 -0.00022
Rh23 -0.00010 0.00000 -0.00046
Rh24 0.00440 0.00000 0.00004
Rh25 -0.00020 0.00000 -0.00335
Rh26 -0.00004 0.00000 -0.00068
Rh27 0.00019 0.00000 0.01225
Rh28 0.00108 0.00000 0.03412
Rh29 0.00008 0.00000 0.00037
Rh30 0.00088 0.00000 0.04082
Rh31 0.00043 0.00000 0.01197
Rh32 0.00007 0.00000 -0.00021
Au1 0.00000 0.00000 0.00057
Au2 0.00000 0.00000 -0.00079
Au3 -0.00001 0.00000 0.00072
Au4 0.00000 0.00000 0.00372
Au5 0.00000 0.00000 -0.00012
Au6 0.00000 0.00000 -0.00051
Au7 0.00000 0.00000 -0.00063
Au8 0.00000 0.00000 0.00072
Au9 0.00000 0.00000 -0.00079
Au10 0.00000 0.00000 -0.00232
Au11 0.00000 0.00000 -0.00012
Au12 -0.00002 0.00000 -0.00323

Rh8 moved by -0.00121 0.00000 -0.01495
Ge1 0.00000 0.00000 -0.00056
Ge2 0.00000 0.00000 0.00087
Ge3 -0.00030 0.00000 -0.02214
Ge4 -0.00002 0.00000 0.00107
Rh1 0.00004 0.00000 -0.00096
Rh2 0.00000 0.00000 0.00087
Rh3 0.00001 0.00000 -0.00007
Rh4 -0.00001 0.00000 0.00023
Rh5 0.00000 0.00000 0.00103
Rh6 0.00005 0.00000 -0.00009
Rh7 -0.00032 0.00000 -0.00016
Rh8 0.01245 -0.00002 0.20354
Rh9 0.00002 0.00000 0.00003
Rh10 0.00008 0.00000 0.00092
Rh11 0.00010 0.00000 -0.01341
Rh12 -0.00190 0.00000 -0.03254
Rh13 -0.00003 0.00000 0.00160
Rh14 -0.00336 0.00000 -0.04241
Rh15 0.00001 0.00000 -0.00027
Rh16 -0.00001 0.00000 0.00172
Rh17 -0.00001 0.00000 -0.00096
Rh18 -0.00001 0.00000 0.00217
Rh19 0.00001 0.00000 0.00087
Rh20 0.00000 0.00000 0.00000
Rh21 0.00001 0.00000 0.00023
Rh22 -0.00004 0.00000 -0.00006
Rh23 0.00010 0.00000 -0.00016
Rh24 -0.00442 0.00000 0.00149
Rh25 0.00020 0.00000 0.00003
Rh26 0.00004 0.00000 0.00092
Rh27 -0.00023 0.00000 -0.01187
Rh28 -0.00108 0.00000 -0.03255
Rh29 -0.00008 0.00000 -0.00191
Rh30 -0.00086 0.00000 -0.04240
Rh31 -0.00041 0.00000 -0.01092
Rh32 -0.00007 0.00000 -0.00027
Au1 0.00000 0.00000 0.00083
Au2 0.00000 0.00000 -0.00061
Au3 0.00000 0.00000 0.00066
Au4 0.00000 0.00000 0.00398
Au5 0.00000 0.00000 -0.00005
Au6 0.00000 0.00000 -0.00311
Au7 0.00000 0.00000 -0.00134
Au8 0.00000 0.00000 0.00066
Au9 0.00000 0.00000 -0.00061
Au10 0.00000 0.00000 -0.00260
Au11 0.00000 0.00000 -0.00005
Au12 0.00002 0.00000 -0.00167

Rh9 moved by 0.00120 0.00121 0.01490
Ge1 0.00001 0.00000 -0.00092
Ge2 0.00000 0.00000 0.00082
Ge3 0.00265 -0.00105 0.02933
Ge4 0.00000 0.00000 0.00119
Rh1 -0.00001 0.00000 -0.00112
Rh2 0.00001 0.00000 0.00072
Rh3 0.00001 0.00001 -0.00039
Rh4 0.00000 0.00001 0.00030
Rh5 0.00000 0.00000 0.00145
Rh6 0.00003 -0.00003 0.00059
Rh7 0.00000 0.00004 0.00038
Rh8 -0.00002 -0.00020 -0.00284
Rh9 -0.00893 -0.01248 -0.16027
Rh10 -0.00002 0.00001 0.00018
Rh11 0.00004 0.00003 0.00040
Rh12 -0.00015 0.00018 0.00728
Rh13 -0.00002 0.00001 0.00022
Rh14 -0.00006 -0.00006 -0.00084
Rh15 -0.00001 -0.00002 -0.00027
Rh16 0.00000 0.00000 0.00186
Rh17 0.00000 0.00000 -0.00144
Rh18 0.00004 0.00000 0.00244
Rh19 0.00000 0.00000 0.00071
Rh20 0.00000 0.00001 0.00053
Rh21 0.00001 0.00000 0.00050
Rh22 -0.00001 0.00000 -0.00008
Rh23 0.00002 -0.00003 -0.00066
Rh24 0.00007 0.00030 0.00410
Rh25 0.00573 0.00572 -0.00539
Rh26 -0.00002 0.00001 -0.00006
Rh27 -0.00002 -0.00004 -0.00101
Rh28 -0.00013 0.00017 -0.00679
Rh29 0.00003 -0.00002 -0.00059
Rh30 0.00002 0.00007 0.00210
Rh31 -0.00075 0.00532 0.06405
Rh32 0.00000 0.00002 0.00002
Au1 0.00002 -0.00001 0.00066
Au2 0.00004 -0.00001 0.00039
Au3 -0.00001 0.00001 0.00024
Au4 0.00004 0.00001 0.00411
Au5 -0.00004 0.00004 0.00257
Au6 0.00205 -0.00020 0.03174
Au7 -0.00004 0.00001 -0.00128
Au8 0.00004 0.00000 0.00116
Au9 -0.00003 0.00000 -0.00153
Au10 -0.00004 -0.00001 -0.00262
Au11 -0.00011 -0.00013 -0.00116
Au12 -0.00041 0.00229 0.02920

Rh9 moved by -0.00120 -0.00121 -0.01490
Ge1 -0.00001 0.00000 -0.00029
Ge2 0.00000 0.00000 0.00106
Ge3 -0.00304 0.00112 -0.03096
Ge4 0.00000 0.00000 0.00129
Rh1 0.00001 0.00000 -0.00129
Rh2 -0.00001 0.00000 0.00067
Rh3 -0.00001 -0.00001 -0.00021
Rh4 0.00000 -0.00001 0.00034
Rh5 0.00000 -0.00001 0.00108
Rh6 -0.00003 0.00003 0.00079
Rh7 0.00000 -0.00004 -0.00114
Rh8 0.00002 0.00020 0.00052
Rh9 0.00905 0.01299 0.15792
Rh10 0.00002 -0.00001 0.00012
Rh11 -0.00003 -0.00003 -0.00122
Rh12 0.00017 -0.00022 -0.00789
Rh13 0.00002 -0.00001 0.00066
Rh14 0.00006 0.00007 0.00214
Rh15 0.00000 0.00002 -0.00023
Rh16 0.00000 0.00000 0.00168
Rh17 0.00000 0.00000 -0.00096
Rh18 -0.00005 -0.00001 0.00159
Rh19 0.00000 0.00000 0.00065
Rh20 0.00000 -0.00001 0.00067
Rh21 -0.00001 0.00000 0.00016
Rh22 0.00001 -0.00001 -0.00025
Rh23 -0.00002 0.00003 -0.00007
Rh24 -0.00007 -0.00030 -0.00219
Rh25 -0.00583 -0.00583 0.00182
Rh26 0.00002 -0.00001 0.00037
Rh27 0.00002 0.00004 0.00154
Rh28 0.00015 -0.00017 0.00650
Rh29 -0.00003 0.00003 -0.00094
Rh30 -0.00002 -0.00008 -0.00087
Rh31 0.00084 -0.00602 -0.06560
Rh32 0.00000 -0.00002 -0.00055
Au1 -0.00002 0.00001 0.00073
Au2 -0.00004 0.00000 -0.00180
Au3 0.00001 -0.00001 0.00114
Au4 -0.00005 -0.00001 0.00362
Au5 0.00004 -0.00004 -0.00273
Au6 -0.00176 0.00017 -0.03380
Au7 0.00004 -0.00001 -0.00069
Au8 -0.00004 0.00000 0.00022
Au9 0.00003 -0.00001 0.00014
Au10 0.00005 0.00001 -0.00231
Au11 0.00011 0.00013 0.00102
Au12 0.00038 -0.00202 -0.03243

Rh10 moved by 0.00120 0.00121 0.01490
Ge1 0.00000 0.00000 -0.00068
Ge2 0.00000 0.00001 0.00069
Ge3 0.00000 0.00000 0.00000
Ge4 -0.00003 -0.00002 0.00151
Rh1 -0.00010 0.00010 -0.00301
Rh2 0.00006 -0.00002 0.00150
Rh3 0.00028 -0.00007 0.00049
Rh4 0.00002 0.00000 0.00017
Rh5 -0.00004 0.00000 0.00060
Rh6 0.00254 0.00091 0.03478
Rh7 -0.00015 -0.00020 0.01189
Rh8 -0.00008 -0.00004 -0.00190
Rh9 -0.00002 0.00001 -0.00168
Rh10 -0.01176 -0.01213 -0.19112
Rh11 0.00033 -0.00010 0.00017
Rh12 0.00003 0.00003 0.00077
Rh13 0.00310 0.00082 0.03597
Rh14 0.00009 0.00009 -0.00037
Rh15 -0.00016 -0.00012 0.01126
Rh16 -0.00001 0.00000 0.00172
Rh17 0.00013 0.00003 -0.00055
Rh18 -0.00002 -0.00001 0.00214
Rh19 -0.00001 -0.00001 0.00053
Rh20 -0.00006 0.00028 0.00054
Rh21 -0.00001 0.00000 0.00048
Rh22 0.00079 0.00257 0.03246
Rh23 0.00020 0.00018 0.01224
Rh24 0.00000 -0.00008 0.00000
Rh25 0.00001 -0.00002 -0.00192
Rh26 0.00396 0.00396 0.00145
Rh27 -0.00015 0.00038 0.00113
Rh28 0.00000 -0.00003 -0.00020
Rh29 0.00086 0.00328 0.03786
Rh30 0.00000 0.00001 0.00075
Rh31 0.00000 0.00003 0.00049
Rh32 0.00018 0.00019 0.01324
Au1 0.00000 0.00000 0.00070
Au2 0.00000 0.00000 -0.00070
Au3 0.00000 0.00000 0.00073
Au4 0.00000 0.00000 0.00387
Au5 0.00000 0.00000 -0.00007
Au6 0.00000 0.00000 -0.00180
Au7 0.00000 0.00000 -0.00101
Au8 0.00000 -0.00001 0.00063
Au9 0.00000 0.00000 -0.00072
Au10 0.00000 0.00000 -0.00245
Au11 0.00000 0.00000 -0.00011
Au12 0.00001 -0.00001 -0.00247

Rh10 moved by -0.00120 -0.00121 -0.01490
Ge1 0.00000 0.00000 -0.00055
Ge2 0.00000 -0.00001 0.00120
Ge3 0.00000 0.00000 0.00007
Ge4 0.00003 0.00002 0.00096
Rh1 0.00010 -0.00010 0.00059
Rh2 -0.00006 0.00002 -0.00011
Rh3 -0.00029 0.00007 -0.00103
Rh4 -0.00002 0.00000 0.00048
Rh5 0.00004 0.00000 0.00193
Rh6 -0.00292 -0.00091 -0.03569
Rh7 0.00018 0.00022 -0.01226
Rh8 0.00008 0.00004 -0.00031
Rh9 0.00002 -0.00001 -0.00173
Rh10 0.01175 0.01214 0.19131
Rh11 -0.00032 0.00010 -0.00113
Rh12 -0.00003 -0.00003 -0.00117
Rh13 -0.00271 -0.00084 -0.03276
Rh14 -0.00009 -0.00010 0.00164
Rh15 0.00014 0.00011 -0.01196
Rh16 0.00000 0.00000 0.00182
Rh17 -0.00013 -0.00002 -0.00184
Rh18 0.00001 0.00001 0.00187
Rh19 0.00001 0.00001 0.00083
Rh20 0.00005 -0.00029 0.00063
Rh21 0.00001 0.00000 0.00017
Rh22 -0.00076 -0.00295 -0.03502
Rh23 -0.00018 -0.00015 -0.01268
Rh24 0.00000 0.00007 0.00177
Rh25 -0.00001 0.00002 -0.00150
Rh26 -0.00396 -0.00396 -0.00114
Rh27 0.00015 -0.00036 -0.00066
Rh28 0.00001 0.00003 -0.00021
Rh29 -0.00088 -0.00288 -0.03712
Rh30 0.00000 -0.00001 0.00052
Rh31 0.00000 -0.00003 0.00041
Rh32 -0.00021 -0.00022 -0.01403
Au1 0.00000 0.00000 0.00070
Au2 0.00000 0.00000 -0.00070
Au3 -0.00001 -0.00001 0.00066
Au4 0.00000 0.00000 0.00384
Au5 0.00000 0.00000 -0.00010
Au6 0.00000 0.00000 -0.00184
Au7 0.00000 0.00000 -0.00097
Au8 0.00000 0.00000 0.00076
Au9 0.00000 0.00000 -0.00068
Au10 0.00000 0.00000 -0.00247
Au11 0.00000 0.00000 -0.00006
Au12 -0.00001 0.00001 -0.00244

Rh11 moved by 0.00121 0.00000 0.01495
Ge1 0.00000 0.00000 -0.00060
Ge2 -0.00001 0.00000 0.00087
Ge3 -0.00003 0.00000 -0.00411
Ge4 -0.00002 0.00000 0.00103
Rh1 -0.00001 0.00000 -0.00130
Rh2 0.00000 0.00000 0.00069
Rh3 -0.00004 0.00000 0.00138
Rh4 -0.00001 0.00000 0.00034
Rh5 -0.00001 0.00000 0.00139
Rh6 0.00005 0.00000 -0.00097
Rh7 0.00269 0.00000 0.03340
Rh8 -0.00009 0.00000 0.01173
Rh9 0.00003 0.00000 -0.00091
Rh10 0.00032 0.00000 0.00079
Rh11 -0.01141 0.00001 -0.18739
Rh12 0.00026 0.00000 0.00231
Rh13 -0.00015 0.00000 0.01147
Rh14 0.00294 0.00000 0.03423
Rh15 -0.00007 0.00000 -0.00125
Rh16 0.00001 0.00000 0.00167
Rh17 0.00006 0.00000 -0.00130
Rh18 0.00001 0.00000 0.00208
Rh19 0.00001 0.00000 0.00069
Rh20 0.00003 0.00000 0.00046
Rh21 0.00000 0.00000 0.00034
Rh22 0.00007 0.00000 0.00051
Rh23 0.00079 0.00000 0.03341
Rh24 0.00020 0.00000 0.01165
Rh25 0.00003 0.00000 -0.00091
Rh26 -0.00011 0.00000 0.00079
Rh27 0.00379 0.00000 0.00185
Rh28 -0.00001 0.00000 0.00231
Rh29 0.00016 0.00000 0.01335
Rh30 0.00058 0.00000 0.03422
Rh31 -0.00001 0.00000 0.00049
Rh32 -0.00004 0.00000 -0.00125
Au1 0.00000 0.00000 0.00069
Au2 0.00000 0.00000 -0.00065
Au3 0.00000 0.00000 0.00069
Au4 0.00000 0.00000 0.00379
Au5 0.00000 0.00000 -0.00005
Au6 -0.00001 0.00000 -0.00203
Au7 0.00000 0.00000 -0.00098
Au8 0.00000 0.00000 0.00069
Au9 0.00000 0.00000 -0.00065
Au10 0.00000 0.00000 -0.00254
Au11 0.00000 0.00000 -0.00005
Au12 0.00001 0.00000 -0.00237

Rh11 moved by -0.00121 0.00000 -0.01495
Ge1 0.00000 0.00000 -0.00062
Ge2 0.00000 0.00000 0.00101
Ge3 0.00003 0.00000 0.00421
Ge4 0.00001 0.00000 0.00143
Rh1 0.00001 0.00000 -0.00110
Rh2 0.00000 0.00000 0.00069
Rh3 0.00004 0.00000 -0.00201
Rh4 0.00001 0.00000 0.00030
Rh5 0.00001 0.00000 0.00112
Rh6 -0.00005 0.00000 0.00247
Rh7 -0.00309 0.00000 -0.03639
Rh8 0.00012 0.00000 -0.01374
Rh9 -0.00003 0.00000 -0.00253
Rh10 -0.00033 0.00000 -0.00052
Rh11 0.01139 -0.00001 0.18658
Rh12 -0.00025 0.00000 -0.00281
Rh13 0.00013 0.00000 -0.01081
Rh14 -0.00256 0.00000 -0.03063
Rh15 0.00007 0.00000 0.00075
Rh16 -0.00001 0.00000 0.00188
Rh17 -0.00005 0.00000 -0.00110
Rh18 -0.00001 0.00000 0.00193
Rh19 -0.00001 0.00000 0.00069
Rh20 -0.00003 0.00000 0.00075
Rh21 0.00000 0.00000 0.00030
Rh22 -0.00007 0.00000 -0.00086
Rh23 -0.00076 0.00000 -0.03638
Rh24 -0.00018 0.00000 -0.00961
Rh25 -0.00003 0.00000 -0.00253
Rh26 0.00010 0.00000 -0.00051
Rh27 -0.00377 0.00000 -0.00140
Rh28 0.00001 0.00000 -0.00281
Rh29 -0.00018 0.00000 -0.01518
Rh30 -0.00059 0.00000 -0.03064
Rh31 0.00001 0.00000 0.00052
Rh32 0.00004 0.00000 0.00074
Au1 0.00000 0.00000 0.00071
Au2 0.00000 0.00000 -0.00075
Au3 0.00000 0.00000 0.00070
Au4 0.00000 0.00000 0.00392
Au5 0.00000 0.00000 -0.00011
Au6 0.00001 0.00000 -0.00160
Au7 0.00000 0.00000 -0.00099
Au8 0.00000 0.00000 0.00070
Au9 0.00000 0.00000 -0.00075
Au10 0.00000 0.00000 -0.00238
Au11 0.00000 0.00000 -0.00011
Au12 -0.00001 0.00000 -0.00253

Rh12 moved by 0.00120 0.00121 0.01490
Ge1 0.00000 0.00001 -0.00078
Ge2 0.00000 0.00000 0.00094
Ge3 0.00168 -0.00093 0.01750
Ge4 0.00000 -0.00001 0.00117
Rh1 0.00000 0.00000 -0.00065
Rh2 0.00000 0.00000 0.00072
Rh3 -0.00001 0.00000 -0.00035
Rh4 0.00001 0.00000 0.00039
Rh5 0.00001 0.00000 0.00111
Rh6 0.00002 0.00004 0.00142
Rh7 0.00007 -0.00005 -0.00179
Rh8 0.00187 0.00109 0.03107
Rh9 -0.00017 0.00022 0.00587
Rh10 0.00003 0.00003 0.00109
Rh11 0.00025 0.00000 0.00215
Rh12 -0.00850 -0.01322 -0.14627
Rh13 -0.00005 -0.00004 -0.00122
Rh14 -0.00011 0.00016 0.00954
Rh15 -0.00002 -0.00003 -0.00088
Rh16 -0.00001 0.00001 0.00172
Rh17 0.00001 0.00004 -0.00126
Rh18 0.00000 0.00001 0.00238
Rh19 0.00000 0.00001 0.00070
Rh20 0.00001 -0.00004 0.00036
Rh21 0.00000 -0.00001 0.00016
Rh22 0.00004 -0.00001 -0.00034
Rh23 0.00014 0.00004 -0.00007
Rh24 0.00065 0.00253 0.02988
Rh25 0.00016 -0.00015 -0.00841
Rh26 -0.00003 -0.00001 0.00014
Rh27 -0.00011 0.00022 0.00069
Rh28 0.00514 0.00509 -0.01161
Rh29 -0.00007 -0.00004 -0.00091
Rh30 -0.00004 0.00005 0.01322
Rh31 -0.00094 0.00487 0.05515
Rh32 -0.00002 0.00001 -0.00007
Au1 0.00000 0.00001 0.00095
Au2 0.00000 -0.00001 -0.00068
Au3 0.00000 0.00001 0.00070
Au4 0.00000 0.00002 0.00402
Au5 0.00000 -0.00002 -0.00028
Au6 -0.00006 -0.00002 -0.00235
Au7 0.00001 -0.00001 -0.00132
Au8 0.00000 0.00000 0.00060
Au9 0.00000 0.00001 -0.00069
Au10 0.00000 -0.00001 -0.00262
Au11 0.00000 0.00002 0.00004
Au12 0.00006 0.00010 -0.00115

Rh12 moved by -0.00120 -0.00121 -0.01490
Ge1 0.00000 -0.00001 -0.00044
Ge2 0.00000 0.00000 0.00094
Ge3 -0.00139 0.00086 -0.01604
Ge4 0.00000 0.00001 0.00130
Rh1 0.00000 0.00000 -0.00177
Rh2 0.00000 0.00000 0.00066
Rh3 0.00001 0.00000 -0.00028
Rh4 -0.00001 0.00000 0.00026
Rh5 -0.00001 0.00000 0.00142
Rh6 -0.00002 -0.00004 0.00003
Rh7 -0.00006 0.00006 0.00114
Rh8 -0.00222 -0.00109 -0.03540
Rh9 0.00015 -0.00018 -0.00930
Rh10 -0.00003 -0.00003 -0.00085
Rh11 -0.00027 0.00001 -0.00295
Rh12 0.00862 0.01311 0.14741
Rh13 0.00005 0.00004 0.00211
Rh14 0.00009 -0.00019 -0.00888
Rh15 0.00002 0.00003 0.00037
Rh16 0.00001 -0.00001 0.00182
Rh17 -0.00001 -0.00004 -0.00114
Rh18 0.00000 -0.00001 0.00164
Rh19 0.00000 -0.00001 0.00066
Rh20 -0.00001 0.00004 0.00087
Rh21 0.00000 0.00001 0.00049
Rh22 -0.00004 0.00001 0.00003
Rh23 -0.00014 -0.00004 -0.00072
Rh24 -0.00063 -0.00294 -0.03011
Rh25 -0.00018 0.00014 0.00489
Rh26 0.00003 0.00000 0.00013
Rh27 0.00010 -0.00024 -0.00011
Rh28 -0.00504 -0.00508 0.01113
Rh29 0.00007 0.00004 -0.00059
Rh30 0.00000 -0.00008 -0.01228
Rh31 0.00088 -0.00428 -0.05210
Rh32 0.00001 -0.00001 -0.00047
Au1 0.00000 -0.00001 0.00045
Au2 0.00000 0.00001 -0.00072
Au3 0.00000 -0.00001 0.00069
Au4 0.00000 -0.00002 0.00369
Au5 0.00000 0.00002 0.00014
Au6 0.00006 0.00001 -0.00124
Au7 0.00000 0.00001 -0.00065
Au8 0.00000 -0.00001 0.00079
Au9 0.00000 -0.00001 -0.00071
Au10 0.00000 0.00001 -0.00231
Au11 0.00000 -0.00002 -0.00020
Au12 -0.00005 -0.00009 -0.00379

Rh13 moved by 0.00121 0.00000 0.01495
Ge1 0.00000 0.00000 -0.00059
Ge2 0.00000 0.00000 0.00060
Ge3 0.00000 0.00000 0.00130
Ge4 0.00002 0.00000 0.00111
Rh1 -0.00003 0.00000 -0.00218
Rh2 0.00001 0.00000 0.00122
Rh3 0.00001 0.00000 -0.00109
Rh4 0.00001 0.00000 0.00028
Rh5 -0.00002 0.00000 0.00156
Rh6 -0.00022 0.00000 0.01106
Rh7 0.00333 0.00000 0.03838
Rh8 0.00003 0.00000 -0.00222
Rh9 -0.00002 0.00000 -0.00193
Rh10 0.00272 0.00000 0.03348
Rh11 -0.00013 0.00000 0.01088
Rh12 -0.00006 0.00000 -0.00186
Rh13 -0.01225 0.00001 -0.19412
Rh14 0.00033 0.00000 0.00146
Rh15 0.00031 0.00000 0.00055
Rh16 -0.00001 0.00000 0.00181
Rh17 -0.00005 0.00000 -0.00218
Rh18 0.00000 0.00000 0.00206
Rh19 0.00000 0.00000 0.00122
Rh20 0.00009 0.00000 0.00165
Rh21 0.00000 0.00000 0.00028
Rh22 0.00012 0.00000 0.01320
Rh23 0.00085 0.00000 0.03837
Rh24 0.00004 0.00000 0.00123
Rh25 0.00001 0.00000 -0.00193
Rh26 0.00082 0.00000 0.03349
Rh27 0.00020 0.00000 0.01403
Rh28 -0.00003 0.00000 -0.00186
Rh29 0.00406 0.00000 0.00053
Rh30 -0.00010 0.00000 0.00146
Rh31 0.00002 0.00000 0.00154
Rh32 -0.00008 0.00000 0.00055
Au1 0.00000 0.00000 0.00068
Au2 0.00000 0.00000 -0.00071
Au3 0.00000 0.00000 0.00070
Au4 0.00000 0.00000 0.00391
Au5 0.00000 0.00000 -0.00008
Au6 0.00001 0.00000 -0.00189
Au7 0.00000 0.00000 -0.00099
Au8 0.00000 0.00000 0.00071
Au9 0.00000 0.00000 -0.00071
Au10 0.00000 0.00000 -0.00251
Au11 0.00000 0.00000 -0.00008
Au12 -0.00001 0.00000 -0.00234

Rh13 moved by -0.00121 0.00000 -0.01495
Ge1 0.00000 0.00000 -0.00062
Ge2 0.00000 0.00000 0.00127
Ge3 0.00000 0.00000 -0.00122
Ge4 -0.00002 0.00000 0.00137
Rh1 0.00003 0.00000 -0.00024
Rh2 -0.00001 0.00000 0.00017
Rh3 0.00000 0.00000 0.00044
Rh4 -0.00001 0.00000 0.00037
Rh5 0.00002 0.00000 0.00098
Rh6 0.00019 0.00000 -0.00996
Rh7 -0.00292 0.00000 -0.03677
Rh8 -0.00004 0.00000 0.00004
Rh9 0.00002 0.00000 -0.00149
Rh10 -0.00311 0.00000 -0.03548
Rh11 0.00015 0.00000 -0.01141
Rh12 0.00005 0.00000 0.00149
Rh13 0.01225 -0.00001 0.19485
Rh14 -0.00032 0.00000 -0.00026
Rh15 -0.00033 0.00000 -0.00094
Rh16 0.00001 0.00000 0.00175
Rh17 0.00005 0.00000 -0.00024
Rh18 -0.00001 0.00000 0.00195
Rh19 0.00000 0.00000 0.00017
Rh20 -0.00009 0.00000 -0.00049
Rh21 0.00000 0.00000 0.00037
Rh22 -0.00015 0.00000 -0.01381
Rh23 -0.00087 0.00000 -0.03678
Rh24 -0.00004 0.00000 0.00049
Rh25 -0.00001 0.00000 -0.00149
Rh26 -0.00081 0.00000 -0.03547
Rh27 -0.00017 0.00000 -0.01321
Rh28 0.00004 0.00000 0.00149
Rh29 -0.00408 0.00000 -0.00209
Rh30 0.00010 0.00000 -0.00026
Rh31 -0.00002 0.00000 -0.00066
Rh32 0.00007 0.00000 -0.00094
Au1 0.00000 0.00000 0.00071
Au2 0.00000 0.00000 -0.00069
Au3 0.00000 0.00000 0.00068
Au4 0.00000 0.00000 0.00380
Au5 0.00000 0.00000 -0.00008
Au6 0.00000 0.00000 -0.00175
Au7 0.00000 0.00000 -0.00099
Au8 0.00000 0.00000 0.00068
Au9 0.00000 0.00000 -0.00069
Au10 0.00000 0.00000 -0.00241
Au11 0.00000 0.00000 -0.00008
Au12 0.00001 0.00000 -0.00257

Rh14 moved by 0.00120 0.00121 0.01490
Ge1 0.00001 0.00000 -0.00061
Ge2 0.00000 0.00001 0.00101
Ge3 0.00015 0.00004 -0.00061
Ge4 0.00001 -0.00001 0.00139
Rh1 -0.00006 -0.00004 -0.00188
Rh2 -0.00001 -0.00002 0.00084
Rh3 -0.00001 0.00005 -0.00012
Rh4 0.00000 0.00000 0.00040
Rh5 0.00002 0.00000 0.00133
Rh6 -0.00005 -0.00007 0.00001
Rh7 -0.00015 -0.00013 0.01043
Rh8 0.00335 0.00088 0.04169
Rh9 -0.00005 -0.00006 -0.00319
Rh10 0.00009 0.00010 -0.00092
Rh11 0.00255 0.00061 0.03074
Rh12 -0.00009 0.00019 0.00926
Rh13 0.00032 -0.00010 0.00137
Rh14 -0.01189 -0.01242 -0.19648
Rh15 0.00004 0.00004 0.00038
Rh16 0.00000 -0.00001 0.00168
Rh17 0.00000 0.00002 -0.00111
Rh18 -0.00001 -0.00001 0.00198
Rh19 0.00000 0.00003 0.00074
Rh20 0.00007 -0.00003 0.00037
Rh21 0.00000 0.00001 0.00030
Rh22 -0.00008 -0.00007 -0.00132
Rh23 0.00015 0.00017 0.01405
Rh24 0.00070 0.00360 0.04062
Rh25 0.00008 0.00002 -0.00025
Rh26 0.00000 0.00000 0.00026
Rh27 0.00092 0.00274 0.03570
Rh28 0.00008 0.00000 0.01267
Rh29 -0.00010 0.00033 -0.00017
Rh30 0.00394 0.00395 0.00339
Rh31 0.00002 0.00021 -0.00074
Rh32 0.00000 0.00000 0.00030
Au1 0.00000 -0.00001 0.00070
Au2 0.00000 0.00000 -0.00068
Au3 0.00000 0.00000 0.00070
Au4 0.00000 0.00000 0.00386
Au5 0.00000 0.00001 -0.00002
Au6 0.00001 0.00000 -0.00187
Au7 0.00000 0.00001 -0.00103
Au8 0.00000 0.00000 0.00070
Au9 0.00000 0.00000 -0.00075
Au10 0.00000 0.00000 -0.00242
Au11 0.00000 -0.00001 -0.00012
Au12 0.00000 -0.00003 -0.00257

Rh14 moved by -0.00120 -0.00121 -0.01490
Ge1 0.00000 0.00000 -0.00061
Ge2 0.00000 -0.00001 0.00087
Ge3 -0.00014 -0.00004 0.00065
Ge4 -0.00001 0.00001 0.00110
Rh1 0.00006 0.00004 -0.00056
Rh2 0.00001 0.00002 0.00055
Rh3 0.00001 -0.00005 -0.00052
Rh4 0.00000 0.00000 0.00026
Rh5 -0.00002 0.00000 0.00123
Rh6 0.00005 0.00007 0.00139
Rh7 0.00012 0.00011 -0.01145
Rh8 -0.00295 -0.00089 -0.04126
Rh9 0.00006 0.00006 -0.00021
Rh10 -0.00009 -0.00009 0.00109
Rh11 -0.00293 -0.00059 -0.03390
Rh12 0.00011 -0.00016 -0.00917
Rh13 -0.00033 0.00010 -0.00034
Rh14 0.01190 0.01237 0.19741
Rh15 -0.00004 -0.00005 -0.00085
Rh16 0.00000 0.00001 0.00186
Rh17 0.00001 -0.00002 -0.00133
Rh18 0.00001 0.00000 0.00204
Rh19 0.00000 -0.00003 0.00064
Rh20 -0.00007 0.00003 0.00085
Rh21 0.00000 -0.00001 0.00035
Rh22 0.00008 0.00007 0.00101
Rh23 -0.00017 -0.00020 -0.01506
Rh24 -0.00074 -0.00317 -0.03684
Rh25 -0.00007 -0.00002 -0.00323
Rh26 -0.00001 0.00000 0.00002
Rh27 -0.00091 -0.00312 -0.03746
Rh28 -0.00005 0.00003 -0.01284
Rh29 0.00010 -0.00035 -0.00125
Rh30 -0.00396 -0.00396 -0.00204
Rh31 -0.00002 -0.00021 0.00160
Rh32 0.00000 0.00001 -0.00080
Au1 0.00000 0.00001 0.00070
Au2 0.00000 0.00000 -0.00072
Au3 0.00000 0.00000 0.00069
Au4 0.00000 0.00000 0.00386
Au5 0.00000 -0.00001 -0.00015
Au6 -0.00001 -0.00001 -0.00176
Au7 0.00000 -0.00001 -0.00095
Au8 0.00000 0.00000 0.00069
Au9 0.00000 0.00000 -0.00065
Au10 0.00000 0.00000 -0.00250
Au11 0.00000 0.00001 -0.00005
Au12 0.00000 0.00003 -0.00235

Rh15 moved by 0.00120 0.00121 0.01490
Ge1 0.00000 0.00001 -0.00042
Ge2 -0.00004 0.00002 0.00134
Ge3 0.00000 0.00001 0.00021
Ge4 0.00002 0.00018 0.00009
Rh1 0.00020 -0.00018 0.00747
Rh2 -0.00003 -0.00005 0.00018
Rh3 0.00272 0.00076 0.03499
Rh4 0.00001 0.00000 0.00047
Rh5 0.00024 0.00001 0.00089
Rh6 0.00306 0.00095 0.03774
Rh7 0.00006 0.00003 -0.00180
Rh8 -0.00001 0.00007 -0.00107
Rh9 0.00000 -0.00002 -0.00173
Rh10 -0.00014 -0.00010 0.01193
Rh11 -0.00007 -0.00004 -0.00142
Rh12 -0.00002 -0.00003 -0.00081
Rh13 0.00033 -0.00007 0.00116
Rh14 0.00004 0.00005 0.00123
Rh15 -0.01180 -0.01243 -0.19718
Rh16 0.00000 0.00002 0.00206
Rh17 0.00000 0.00006 0.01103
Rh18 0.00001 0.00000 0.00183
Rh19 0.00000 -0.00001 0.00071
Rh20 0.00086 0.00333 0.04472
Rh21 0.00000 -0.00001 -0.00008
Rh22 0.00054 0.00308 0.03425
Rh23 0.00003 0.00005 0.00010
Rh24 0.00001 -0.00002 0.00090
Rh25 0.00002 0.00000 -0.00143
Rh26 0.00021 0.00021 0.01392
Rh27 -0.00004 -0.00009 -0.00071
Rh28 0.00001 -0.00002 0.00001
Rh29 -0.00009 0.00031 0.00011
Rh30 -0.00001 0.00000 0.00119
Rh31 -0.00002 0.00002 0.00024
Rh32 0.00390 0.00391 0.00118
Au1 0.00000 0.00000 0.00070
Au2 0.00000 0.00000 -0.00072
Au3 0.00000 0.00000 0.00067
Au4 0.00000 0.00000 0.00386
Au5 0.00000 0.00000 -0.00006
Au6 0.00000 0.00000 -0.00183
Au7 0.00000 0.00000 -0.00098
Au8 0.00000 0.00000 0.00072
Au9 0.00000 0.00000 -0.00070
Au10 0.00000 0.00000 -0.00246
Au11 0.00000 0.00000 -0.00010
Au12 0.00000 0.00000 -0.00241

Rh15 moved by -0.00120 -0.00121 -0.01490
Ge1 0.00001 -0.00001 -0.00079
Ge2 0.00004 -0.00002 0.00051
Ge3 0.00000 -0.00001 -0.00014
Ge4 -0.00003 -0.00018 0.00248
Rh1 -0.00023 0.00016 -0.01031
Rh2 0.00004 0.00005 0.00119
Rh3 -0.00311 -0.00072 -0.03775
Rh4 -0.00001 0.00000 0.00017
Rh5 -0.00025 -0.00002 0.00169
Rh6 -0.00270 -0.00096 -0.03419
Rh7 -0.00007 -0.00004 0.00116
Rh8 0.00002 -0.00007 -0.00113
Rh9 0.00001 0.00002 -0.00169
Rh10 0.00016 0.00013 -0.01130
Rh11 0.00007 0.00004 0.00057
Rh12 0.00002 0.00003 0.00044
Rh13 -0.00031 0.00008 -0.00032
Rh14 -0.00004 -0.00004 0.00000
Rh15 0.01183 0.01243 0.19692
Rh16 0.00000 -0.00003 0.00150
Rh17 -0.00002 -0.00009 -0.01368
Rh18 -0.00001 0.00000 0.00216
Rh19 0.00000 0.00000 0.00072
Rh20 -0.00084 -0.00377 -0.04606
Rh21 0.00000 0.00001 0.00074
Rh22 -0.00056 -0.00268 -0.03218
Rh23 -0.00003 -0.00004 -0.00081
Rh24 -0.00001 0.00002 0.00086
Rh25 -0.00002 0.00000 -0.00200
Rh26 -0.00018 -0.00019 -0.01335
Rh27 0.00004 0.00008 0.00121
Rh28 -0.00001 0.00001 -0.00039
Rh29 0.00010 -0.00030 -0.00182
Rh30 0.00000 0.00000 0.00009
Rh31 0.00002 -0.00002 0.00066
Rh32 -0.00391 -0.00390 -0.00176
Au1 0.00000 0.00000 0.00070
Au2 0.00000 0.00000 -0.00068
Au3 0.00000 0.00000 0.00072
Au4 0.00000 0.00000 0.00385
Au5 0.00000 0.00000 -0.00010
Au6 0.00000 0.00000 -0.00181
Au7 0.00000 0.00000 -0.00099
Au8 0.00000 0.00000 0.00066
Au9 0.00000 0.00000 -0.00070
Au10 0.00000 0.00000 -0.00246
Au11 0.00000 0.00000 -0.00006
Au12 0.00000 0.00000 -0.00251

Rh16 moved by 0.00121 0.00000 0.01495
Ge1 0.00018 0.00000 0.00968
Ge2 0.00219 0.00000 -0.01535
Ge3 0.00000 0.00000 0.00005
Ge4 0.00038 0.00000 0.01637
Rh1 -0.00010 0.00000 -0.00115
Rh2 -0.00033 0.00000 0.05627
Rh3 -0.00002 0.00000 -0.00174
Rh4 -0.00068 0.00000 0.05793
Rh5 0.00039 0.00000 0.02192
Rh6 0.00001 0.00000 0.00095
Rh7 0.00000 0.00000 -0.00037
Rh8 0.00001 0.00000 -0.00105
Rh9 0.00000 0.00000 -0.00161
Rh10 -0.00001 0.00000 0.00010
Rh11 0.00001 0.00000 -0.00053
Rh12 -0.00001 0.00000 -0.00024
Rh13 -0.00001 0.00000 0.00046
Rh14 0.00000 0.00000 0.00056
Rh15 0.00000 0.00000 0.00003
Rh16 -0.01130 0.00002 -0.27215
Rh17 -0.00008 0.00000 -0.00115
Rh18 -0.00017 0.00000 0.01817
Rh19 0.00433 0.00000 0.05628
Rh20 -0.00001 0.00000 0.00260
Rh21 0.00516 0.00000 0.05791
Rh22 0.00000 0.00000 -0.00079
Rh23 0.00001 0.00000 -0.00037
Rh24 0.00000 0.00000 0.00092
Rh25 0.00000 0.00000 -0.00161
Rh26 0.00000 0.00000 0.00010
Rh27 0.00000 0.00000 0.00038
Rh28 0.00001 0.00000 -0.00024
Rh29 0.00000 0.00000 -0.00057
Rh30 -0.00001 0.00000 0.00056
Rh31 0.00000 0.00000 0.00042
Rh32 0.00003 0.00000 0.00003
Au1 0.00000 0.00000 0.00068
Au2 0.00000 0.00000 -0.00066
Au3 -0.00002 0.00000 0.00098
Au4 0.00001 0.00000 0.00414
Au5 0.00000 0.00000 -0.00010
Au6 0.00000 0.00000 -0.00179
Au7 0.00000 0.00000 -0.00100
Au8 0.00007 0.00000 0.00098
Au9 0.00000 0.00000 -0.00066
Au10 0.00001 0.00000 -0.00274
Au11 0.00000 0.00000 -0.00009
Au12 0.00000 0.00000 -0.00247

Rh16 moved by -0.00121 0.00000 -0.01495
Ge1 -0.00020 0.00000 -0.01135
Ge2 -0.00220 0.00000 0.01713
Ge3 0.00000 0.00000 0.00002
Ge4 -0.00035 0.00000 -0.01388
Rh1 0.00011 0.00000 -0.00120
Rh2 0.00025 0.00000 -0.05253
Rh3 0.00001 0.00000 0.00108
Rh4 0.00074 0.00000 -0.05947
Rh5 -0.00035 0.00000 -0.01883
Rh6 -0.00001 0.00000 0.00043
Rh7 0.00001 0.00000 -0.00038
Rh8 -0.00001 0.00000 -0.00116
Rh9 0.00000 0.00000 -0.00180
Rh10 0.00000 0.00000 0.00020
Rh11 -0.00001 0.00000 -0.00033
Rh12 0.00001 0.00000 -0.00015
Rh13 0.00001 0.00000 0.00041
Rh14 0.00000 0.00000 0.00074
Rh15 0.00000 0.00000 -0.00053
Rh16 0.01132 -0.00002 0.27532
Rh17 0.00008 0.00000 -0.00120
Rh18 0.00013 0.00000 -0.01422
Rh19 -0.00380 0.00000 -0.05252
Rh20 0.00001 0.00000 -0.00138
Rh21 -0.00566 0.00000 -0.05949
Rh22 0.00000 0.00000 0.00048
Rh23 -0.00001 0.00000 -0.00038
Rh24 0.00000 0.00000 0.00079
Rh25 0.00000 0.00000 -0.00180
Rh26 0.00000 0.00000 0.00020
Rh27 0.00000 0.00000 0.00015
Rh28 -0.00001 0.00000 -0.00015
Rh29 0.00000 0.00000 -0.00092
Rh30 0.00001 0.00000 0.00074
Rh31 0.00000 0.00000 0.00048
Rh32 -0.00002 0.00000 -0.00053
Au1 0.00000 0.00000 0.00072
Au2 0.00000 0.00000 -0.00072
Au3 0.00003 0.00000 0.00039
Au4 -0.00001 0.00000 0.00357
Au5 0.00000 0.00000 -0.00007
Au6 0.00000 0.00000 -0.00185
Au7 0.00000 0.00000 -0.00098
Au8 -0.00008 0.00000 0.00039
Au9 0.00000 0.00000 -0.00072
Au10 -0.00001 0.00000 -0.00216
Au11 0.00000 0.00000 -0.00007
Au12 0.00000 0.00000 -0.00245

Rh18 moved by 0.00121 0.00000 0.01495
Ge1 -0.00024 0.00000 -0.00751
Ge2 0.00002 0.00000 0.00061
Ge3 -0.00002 0.00000 -0.00110
Ge4 0.00000 0.00000 -0.00165
Rh1 0.00001 0.00000 -0.00086
Rh2 -0.00013 0.00000 0.00594
Rh3 -0.00001 0.00000 0.00057
Rh4 -0.00103 0.00000 0.03517
Rh5 -0.00001 0.00000 -0.00134
Rh6 0.00001 0.00000 0.00034
Rh7 -0.00001 0.00000 -0.00044
Rh8 0.00000 0.00000 -0.00127
Rh9 0.00005 0.00000 -0.00129
Rh10 -0.00001 0.00000 0.00029
Rh11 0.00001 0.00000 -0.00036
Rh12 0.00000 0.00000 0.00018
Rh13 0.00000 0.00000 0.00049
Rh14 -0.00001 0.00000 0.00061
Rh15 0.00001 0.00000 -0.00043
Rh16 -0.00014 0.00000 0.01818
Rh17 0.00001 0.00000 -0.00086
Rh18 -0.00308 0.00001 -0.14485
Rh19 0.00048 0.00000 0.00594
Rh20 0.00001 0.00000 0.00001
Rh21 0.00328 0.00000 0.03519
Rh22 0.00000 0.00000 0.00011
Rh23 0.00000 0.00000 -0.00044
Rh24 0.00000 0.00000 0.00085
Rh25 0.00000 0.00000 -0.00129
Rh26 -0.00001 0.00000 0.00029
Rh27 0.00000 0.00000 0.00022
Rh28 0.00001 0.00000 0.00018
Rh29 0.00001 0.00000 -0.00075
Rh30 -0.00001 0.00000 0.00062
Rh31 -0.00001 0.00000 0.00116
Rh32 0.00000 0.00000 -0.00043
Au1 -0.00003 0.00000 -0.00004
Au2 -0.00003 0.00000 -0.00081
Au3 -0.00098 0.00000 0.03052
Au4 -0.00025 0.00000 0.00351
Au5 -0.00002 0.00000 0.00015
Au6 0.00002 0.00000 -0.00166
Au7 0.00003 0.00000 0.00020
Au8 0.00196 0.00000 0.03051
Au9 0.00004 0.00000 -0.00081
Au10 0.00001 0.00000 -0.00122
Au11 0.00003 0.00000 0.00015
Au12 -0.00001 0.00000 -0.00255

Rh18 moved by -0.00121 0.00000 -0.01495
Ge1 0.00032 0.00000 0.00633
Ge2 -0.00001 0.00000 0.00147
Ge3 0.00002 0.00000 0.00119
Ge4 0.00000 0.00000 0.00411
Rh1 -0.00001 0.00000 -0.00153
Rh2 0.00012 0.00000 -0.00455
Rh3 0.00001 0.00000 -0.00118
Rh4 0.00100 0.00000 -0.03278
Rh5 0.00001 0.00000 0.00386
Rh6 -0.00001 0.00000 0.00103
Rh7 0.00001 0.00000 -0.00030
Rh8 0.00000 0.00000 -0.00094
Rh9 -0.00005 0.00000 -0.00214
Rh10 0.00001 0.00000 0.00001
Rh11 -0.00001 0.00000 -0.00051
Rh12 0.00000 0.00000 -0.00057
Rh13 0.00000 0.00000 0.00038
Rh14 0.00001 0.00000 0.00068
Rh15 -0.00001 0.00000 -0.00010
Rh16 0.00016 0.00000 -0.01422
Rh17 -0.00001 0.00000 -0.00153
Rh18 0.00291 -0.00001 0.14863
Rh19 -0.00045 0.00000 -0.00455
Rh20 -0.00001 0.00000 0.00120
Rh21 -0.00298 0.00000 -0.03277
Rh22 0.00000 0.00000 -0.00039
Rh23 0.00000 0.00000 -0.00030
Rh24 0.00000 0.00000 0.00086
Rh25 0.00000 0.00000 -0.00214
Rh26 0.00001 0.00000 0.00001
Rh27 0.00000 0.00000 0.00032
Rh28 -0.00001 0.00000 -0.00057
Rh29 -0.00001 0.00000 -0.00076
Rh30 0.00001 0.00000 0.00068
Rh31 0.00001 0.00000 -0.00026
Rh32 0.00000 0.00000 -0.00010
Au1 0.00003 0.00000 0.00144
Au2 0.00003 0.00000 -0.00055
Au3 0.00102 0.00000 -0.03104
Au4 0.00025 0.00000 0.00403
Au5 0.00002 0.00000 -0.00033
Au6 -0.00002 0.00000 -0.00199
Au7 -0.00002 0.00000 -0.00217
Au8 -0.00226 0.00000 -0.03105
Au9 -0.00004 0.00000 -0.00055
Au10 -0.00001 0.00000 -0.00368
Au11 -0.00004 0.00000 -0.00033
Au12 0.00001 0.00000 -0.00234

Rh20 moved by 0.00121 0.00000 0.01495
Ge1 0.00000 0.00000 -0.00004
Ge2 0.00002 0.00000 0.00127
Ge3 0.00001 0.00000 0.00014
Ge4 0.00038 0.00000 0.02254
Rh1 0.00105 0.00000 0.02887
Rh2 -0.00020 0.00000 -0.00035
Rh3 0.00447 0.00000 0.00008
Rh4 -0.00002 0.00000 0.00018
Rh5 0.00027 0.00000 0.00932
Rh6 0.00027 0.00000 0.01196
Rh7 -0.00002 0.00000 -0.00102
Rh8 0.00000 0.00000 -0.00047
Rh9 0.00000 0.00000 -0.00177
Rh10 -0.00006 0.00000 0.00003
Rh11 0.00003 0.00000 -0.00061
Rh12 0.00001 0.00000 -0.00045
Rh13 0.00009 0.00000 0.00152
Rh14 0.00007 0.00000 0.00038
Rh15 0.00085 0.00000 0.04676
Rh16 -0.00001 0.00000 0.00377
Rh17 0.00169 0.00000 0.02886
Rh18 0.00000 0.00000 0.00140
Rh19 0.00004 0.00000 -0.00035
Rh20 -0.01275 0.00002 -0.20890
Rh21 0.00000 0.00000 0.00018
Rh22 -0.00007 0.00000 0.01555
Rh23 -0.00010 0.00000 -0.00102
Rh24 0.00000 0.00000 0.00076
Rh25 0.00001 0.00000 -0.00178
Rh26 0.00029 0.00000 0.00003
Rh27 -0.00004 0.00000 0.00149
Rh28 -0.00004 0.00000 -0.00045
Rh29 0.00001 0.00000 -0.00279
Rh30 -0.00003 0.00000 0.00038
Rh31 -0.00001 0.00000 0.00081
Rh32 0.00376 0.00000 0.04677
Au1 0.00000 0.00000 0.00069
Au2 0.00000 0.00000 -0.00069
Au3 0.00000 0.00000 0.00078
Au4 0.00000 0.00000 0.00388
Au5 0.00000 0.00000 -0.00012
Au6 0.00000 0.00000 -0.00170
Au7 0.00000 0.00000 -0.00100
Au8 0.00000 0.00000 0.00078
Au9 0.00000 0.00000 -0.00069
Au10 0.00000 0.00000 -0.00241
Au11 0.00000 0.00000 -0.00012
Au12 0.00000 0.00000 -0.00247

Rh20 moved by -0.00121 0.00000 -0.01495
Ge1 0.00000 0.00000 -0.00118
Ge2 -0.00002 0.00000 0.00063
Ge3 -0.00001 0.00000 -0.00007
Ge4 -0.00041 0.00000 -0.02046
Rh1 -0.00105 0.00000 -0.03306
Rh2 0.00019 0.00000 0.00161
Rh3 -0.00446 0.00000 -0.00033
Rh4 0.00002 0.00000 0.00048
Rh5 -0.00031 0.00000 -0.00689
Rh6 -0.00024 0.00000 -0.01041
Rh7 0.00003 0.00000 0.00038
Rh8 0.00000 0.00000 -0.00170
Rh9 0.00000 0.00000 -0.00164
Rh10 0.00006 0.00000 0.00013
Rh11 -0.00003 0.00000 -0.00031
Rh12 -0.00001 0.00000 0.00007
Rh13 -0.00009 0.00000 -0.00062
Rh14 -0.00007 0.00000 0.00087
Rh15 -0.00086 0.00000 -0.04431
Rh16 0.00001 0.00000 -0.00020
Rh17 -0.00195 0.00000 -0.03307
Rh18 -0.00001 0.00000 0.00258
Rh19 -0.00004 0.00000 0.00161
Rh20 0.01257 -0.00002 0.20760
Rh21 0.00000 0.00000 0.00048
Rh22 0.00008 0.00000 -0.01529
Rh23 0.00009 0.00000 0.00038
Rh24 0.00000 0.00000 0.00101
Rh25 -0.00001 0.00000 -0.00164
Rh26 -0.00027 0.00000 0.00013
Rh27 0.00004 0.00000 -0.00099
Rh28 0.00004 0.00000 0.00007
Rh29 -0.00002 0.00000 0.00117
Rh30 0.00003 0.00000 0.00087
Rh31 0.00001 0.00000 0.00007
Rh32 -0.00333 0.00000 -0.04431
Au1 0.00000 0.00000 0.00071
Au2 0.00000 0.00000 -0.00071
Au3 0.00000 0.00000 0.00061
Au4 0.00000 0.00000 0.00383
Au5 0.00000 0.00000 -0.00004
Au6 0.00000 0.00000 -0.00194
Au7 0.00000 0.00000 -0.00098
Au8 0.00000 0.00000 0.00061
Au9 0.00000 0.00000 -0.00071
Au10 0.00000 0.00000 -0.00251
Au11 0.00000 0.00000 -0.00004
Au12 0.00000 0.00000 -0.00244

Rh22 moved by 0.00121 0.00000 0.01495
Ge1 0.00000 0.00000 -0.00084
Ge2 -0.00001 0.00000 0.00053
Ge3 -0.00002 0.00000 -0.00037
Ge4 -0.00007 0.00000 -0.00208
Rh1 -0.00005 0.00000 0.00039
Rh2 0.00005 0.00000 0.00129
Rh3 0.00014 0.00000 0.00933
Rh4 0.00000 0.00000 0.00045
Rh5 0.00002 0.00000 0.00212
Rh6 0.00386 0.00000 0.00350
Rh7 -0.00011 0.00000 0.00050
Rh8 0.00004 0.00000 -0.00119
Rh9 -0.00001 0.00000 -0.00163
Rh10 0.00077 0.00000 0.03510
Rh11 0.00007 0.00000 0.00031
Rh12 0.00004 0.00000 -0.00039
Rh13 0.00015 0.00000 0.01411
Rh14 -0.00008 0.00000 -0.00054
Rh15 0.00055 0.00000 0.03190
Rh16 0.00000 0.00000 0.00113
Rh17 0.00029 0.00000 0.00039
Rh18 0.00000 0.00000 0.00227
Rh19 0.00000 0.00000 0.00129
Rh20 -0.00009 0.00000 0.01595
Rh21 0.00001 0.00000 0.00045
Rh22 -0.01139 0.00001 -0.18838
Rh23 0.00035 0.00000 0.00050
Rh24 -0.00001 0.00000 0.00267
Rh25 0.00001 0.00000 -0.00163
Rh26 0.00295 0.00000 0.03511
Rh27 0.00006 0.00000 -0.00106
Rh28 -0.00001 0.00000 -0.00039
Rh29 -0.00011 0.00000 0.01061
Rh30 -0.00007 0.00000 -0.00054
Rh31 0.00001 0.00000 0.00053
Rh32 0.00267 0.00000 0.03189
Au1 0.00000 0.00000 0.00071
Au2 0.00000 0.00000 -0.00069
Au3 0.00000 0.00000 0.00070
Au4 0.00000 0.00000 0.00387
Au5 0.00000 0.00000 -0.00007
Au6 0.00000 0.00000 -0.00177
Au7 0.00000 0.00000 -0.00095
Au8 0.00000 0.00000 0.00070
Au9 0.00000 0.00000 -0.00069
Au10 0.00000 0.00000 -0.00251
Au11 0.00000 0.00000 -0.00007
Au12 0.00000 0.00000 -0.00248

Rh22 moved by -0.00121 0.00000 -0.01495
Ge1 0.00000 0.00000 -0.00038
Ge2 0.00000 0.00000 0.00134
Ge3 0.00002 0.00000 0.00043
Ge4 0.00007 0.00000 0.00454
Rh1 0.00005 0.00000 -0.00271
Rh2 -0.00005 0.00000 0.00010
Rh3 -0.00016 0.00000 -0.01029
Rh4 0.00000 0.00000 0.00020
Rh5 -0.00003 0.00000 0.00032
Rh6 -0.00388 0.00000 -0.00208
Rh7 0.00012 0.00000 -0.00120
Rh8 -0.00004 0.00000 -0.00103
Rh9 0.00001 0.00000 -0.00180
Rh10 -0.00079 0.00000 -0.03260
Rh11 -0.00007 0.00000 -0.00107
Rh12 -0.00004 0.00000 -0.00001
Rh13 -0.00012 0.00000 -0.01290
Rh14 0.00008 0.00000 0.00180
Rh15 -0.00054 0.00000 -0.03474
Rh16 0.00000 0.00000 0.00240
Rh17 -0.00030 0.00000 -0.00271
Rh18 0.00000 0.00000 0.00177
Rh19 0.00000 0.00000 0.00010
Rh20 0.00006 0.00000 -0.01490
Rh21 -0.00001 0.00000 0.00020
Rh22 0.01144 -0.00001 0.18828
Rh23 -0.00033 0.00000 -0.00120
Rh24 0.00001 0.00000 -0.00091
Rh25 0.00000 0.00000 -0.00180
Rh26 -0.00255 0.00000 -0.03259
Rh27 -0.00006 0.00000 0.00149
Rh28 0.00001 0.00000 -0.00001
Rh29 0.00013 0.00000 -0.01210
Rh30 0.00007 0.00000 0.00180
Rh31 0.00000 0.00000 0.00043
Rh32 -0.00308 0.00000 -0.03475
Au1 0.00000 0.00000 0.00069
Au2 0.00000 0.00000 -0.00071
Au3 0.00000 0.00000 0.00069
Au4 0.00000 0.00000 0.00385
Au5 0.00000 0.00000 -0.00009
Au6 0.00000 0.00000 -0.00186
Au7 0.00000 0.00000 -0.00102
Au8 0.00000 0.00000 0.00069
Au9 0.00000 0.00000 -0.00071
Au10 0.00000 0.00000 -0.00241
Au11 0.00000 0.00000 -0.00009
Au12 0.00000 0.00000 -0.00243

Rh24 moved by 0.00121 0.00000 0.01495
Ge1 0.00000 0.00000 -0.00052
Ge2 -0.00001 0.00000 0.00077
Ge3 0.00011 0.00000 0.00285
Ge4 0.00000 0.00000 0.00116
Rh1 0.00000 0.00000 -0.00119
Rh2 0.00000 0.00000 0.00071
Rh3 0.00000 0.00000 -0.00037
Rh4 -0.00001 0.00000 0.00033
Rh5 -0.00001 0.00000 0.00130
Rh6 0.00004 0.00000 0.00032
Rh7 -0.00010 0.00000 0.00052
Rh8 0.00442 0.00000 -0.00200
Rh9 0.00008 0.00000 0.00145
Rh10 0.00000 0.00000 -0.00076
Rh11 0.00018 0.00000 0.01003
Rh12 0.00063 0.00000 0.03085
Rh13 0.00003 0.00000 0.00082
Rh14 0.00073 0.00000 0.03842
Rh15 0.00001 0.00000 -0.00023
Rh16 0.00000 0.00000 0.00184
Rh17 0.00000 0.00000 -0.00119
Rh18 0.00000 0.00000 0.00200
Rh19 0.00002 0.00000 0.00071
Rh20 0.00000 0.00000 0.00047
Rh21 0.00001 0.00000 0.00033
Rh22 -0.00001 0.00000 0.00163
Rh23 0.00031 0.00000 0.00052
Rh24 -0.01243 0.00001 -0.18817
Rh25 0.00031 0.00000 0.00145
Rh26 -0.00008 0.00000 -0.00076
Rh27 -0.00009 0.00000 0.01361
Rh28 0.00293 0.00000 0.03086
Rh29 0.00000 0.00000 -0.00246
Rh30 0.00315 0.00000 0.03841
Rh31 -0.00019 0.00000 0.02049
Rh32 -0.00002 0.00000 -0.00023
Au1 0.00001 0.00000 0.00066
Au2 0.00000 0.00000 -0.00059
Au3 0.00000 0.00000 0.00068
Au4 0.00000 0.00000 0.00381
Au5 0.00001 0.00000 -0.00002
Au6 -0.00004 0.00000 -0.00266
Au7 0.00000 0.00000 -0.00099
Au8 0.00000 0.00000 0.00068
Au9 0.00000 0.00000 -0.00059
Au10 0.00000 0.00000 -0.00254
Au11 -0.00001 0.00000 -0.00002
Au12 0.00003 0.00000 -0.00241

Rh24 moved by -0.00121 0.00000 -0.01495
Ge1 0.00000 0.00000 -0.00069
Ge2 0.00001 0.00000 0.00111
Ge3 -0.00010 0.00000 -0.00253
Ge4 0.00000 0.00000 0.00133
Rh1 0.00000 0.00000 -0.00123
Rh2 0.00000 0.00000 0.00068
Rh3 0.00000 0.00000 -0.00024
Rh4 0.00001 0.00000 0.00032
Rh5 0.00001 0.00000 0.00123
Rh6 -0.00004 0.00000 0.00113
Rh7 0.00010 0.00000 -0.00120
Rh8 -0.00440 0.00000 -0.00057
Rh9 -0.00007 0.00000 -0.00486
Rh10 0.00000 0.00000 0.00102
Rh11 -0.00020 0.00000 -0.01123
Rh12 -0.00066 0.00000 -0.02933
Rh13 -0.00004 0.00000 0.00008
Rh14 -0.00071 0.00000 -0.03929
Rh15 -0.00001 0.00000 -0.00028
Rh16 0.00000 0.00000 0.00170
Rh17 0.00000 0.00000 -0.00123
Rh18 0.00000 0.00000 0.00201
Rh19 -0.00002 0.00000 0.00068
Rh20 0.00000 0.00000 0.00072
Rh21 -0.00001 0.00000 0.00032
Rh22 0.00001 0.00000 -0.00195
Rh23 -0.00032 0.00000 -0.00120
Rh24 0.01250 -0.00001 0.19076
Rh25 -0.00030 0.00000 -0.00486
Rh26 0.00007 0.00000 0.00102
Rh27 0.00006 0.00000 -0.01353
Rh28 -0.00253 0.00000 -0.02932
Rh29 0.00001 0.00000 0.00100
Rh30 -0.00361 0.00000 -0.03931
Rh31 0.00021 0.00000 -0.01928
Rh32 0.00002 0.00000 -0.00028
Au1 0.00000 0.00000 0.00074
Au2 0.00000 0.00000 -0.00081
Au3 0.00000 0.00000 0.00071
Au4 0.00000 0.00000 0.00390
Au5 -0.00001 0.00000 -0.00015
Au6 0.00004 0.00000 -0.00097
Au7 0.00001 0.00000 -0.00098
Au8 0.00000 0.00000 0.00071
Au9 0.00000 0.00000 -0.00081
Au10 0.00000 0.00000 -0.00238
Au11 0.00001 0.00000 -0.00015
Au12 -0.00004 0.00000 -0.00251

Rh27 moved by 0.00121 0.00000 0.01495
Ge1 0.00000 0.00000 -0.00063
Ge2 0.00000 0.00000 0.00081
Ge3 -0.00004 0.00000 0.00166
Ge4 -0.00001 0.00000 0.00095
Rh1 0.00006 0.00000 -0.00050
Rh2 0.00000 0.00000 0.00069
Rh3 0.00003 0.00000 -0.00078
Rh4 0.00000 0.00000 0.00025
Rh5 -0.00001 0.00000 0.00054
Rh6 0.00007 0.00000 0.00165
Rh7 0.00086 0.00000 0.03295
Rh8 0.00023 0.00000 0.01112
Rh9 -0.00002 0.00000 -0.00300
Rh10 -0.00015 0.00000 0.00106
Rh11 0.00377 0.00000 0.00123
Rh12 -0.00010 0.00000 0.00017
Rh13 0.00017 0.00000 0.01393
Rh14 0.00090 0.00000 0.03853
Rh15 -0.00004 0.00000 -0.00122
Rh16 0.00000 0.00000 0.00188
Rh17 0.00001 0.00000 -0.00050
Rh18 0.00000 0.00000 0.00195
Rh19 0.00000 0.00000 0.00069
Rh20 -0.00004 0.00000 0.00185
Rh21 0.00000 0.00000 0.00024
Rh22 0.00006 0.00000 -0.00145
Rh23 0.00250 0.00000 0.03295
Rh24 -0.00007 0.00000 0.01459
Rh25 -0.00004 0.00000 -0.00300
Rh26 0.00036 0.00000 0.00106
Rh27 -0.01174 0.00001 -0.19308
Rh28 0.00024 0.00000 0.00017
Rh29 -0.00017 0.00000 0.00933
Rh30 0.00312 0.00000 0.03854
Rh31 0.00012 0.00000 -0.00019
Rh32 -0.00009 0.00000 -0.00123
Au1 0.00000 0.00000 0.00074
Au2 0.00000 0.00000 -0.00072
Au3 0.00000 0.00000 0.00073
Au4 0.00000 0.00000 0.00396
Au5 0.00000 0.00000 -0.00019
Au6 0.00003 0.00000 -0.00152
Au7 0.00000 0.00000 -0.00098
Au8 0.00000 0.00000 0.00073
Au9 0.00000 0.00000 -0.00072
Au10 0.00000 0.00000 -0.00245
Au11 0.00000 0.00000 -0.00019
Au12 -0.00002 0.00000 -0.00260

Rh27 moved by -0.00121 0.00000 -0.01495
Ge1 0.00000 0.00000 -0.00059
Ge2 0.00000 0.00000 0.00106
Ge3 0.00004 0.00000 -0.00158
Ge4 0.00001 0.00000 0.00152
Rh1 -0.00006 0.00000 -0.00189
Rh2 0.00000 0.00000 0.00069
Rh3 -0.00003 0.00000 0.00017
Rh4 0.00000 0.00000 0.00040
Rh5 0.00001 0.00000 0.00196
Rh6 -0.00007 0.00000 -0.00024
Rh7 -0.00084 0.00000 -0.03600
Rh8 -0.00019 0.00000 -0.01298
Rh9 0.00002 0.00000 -0.00044
Rh10 0.00015 0.00000 -0.00073
Rh11 -0.00379 0.00000 -0.00203
Rh12 0.00011 0.00000 -0.00064
Rh13 -0.00020 0.00000 -0.01331
Rh14 -0.00093 0.00000 -0.03488
Rh15 0.00005 0.00000 0.00070
Rh16 0.00000 0.00000 0.00166
Rh17 0.00000 0.00000 -0.00189
Rh18 0.00000 0.00000 0.00205
Rh19 0.00000 0.00000 0.00069
Rh20 0.00004 0.00000 -0.00063
Rh21 0.00000 0.00000 0.00040
Rh22 -0.00006 0.00000 0.00111
Rh23 -0.00287 0.00000 -0.03601
Rh24 0.00009 0.00000 -0.01255
Rh25 0.00004 0.00000 -0.00044
Rh26 -0.00037 0.00000 -0.00074
Rh27 0.01174 -0.00001 0.19329
Rh28 -0.00023 0.00000 -0.00064
Rh29 0.00014 0.00000 -0.01104
Rh30 -0.00273 0.00000 -0.03487
Rh31 -0.00013 0.00000 0.00116
Rh32 0.00008 0.00000 0.00070
Au1 0.00000 0.00000 0.00066
Au2 0.00000 0.00000 -0.00067
Au3 0.00000 0.00000 0.00065
Au4 -0.00001 0.00000 0.00375
Au5 0.00000 0.00000 0.00002
Au6 -0.00002 0.00000 -0.00211
Au7 0.00000 0.00000 -0.00100
Au8 0.00000 0.00000 0.00065
Au9 0.00000 0.00000 -0.00067
Au10 0.00000 0.00000 -0.00247
Au11 0.00000 0.00000 0.00002
Au12 0.00002 0.00000 -0.00231

Rh29 moved by 0.00121 0.00000 0.01495
Ge1 0.00000 0.00000 -0.00069
Ge2 0.00000 0.00000 0.00104
Ge3 0.00003 0.00000 -0.00019
Ge4 0.00002 0.00000 0.00217
Rh1 -0.00002 0.00000 -0.00223
Rh2 -0.00002 0.00000 0.00029
Rh3 0.00002 0.00000 0.00001
Rh4 -0.00001 0.00000 0.00036
Rh5 -0.00001 0.00000 0.00216
Rh6 0.00023 0.00000 0.01413
Rh7 0.00085 0.00000 0.03567
Rh8 0.00008 0.00000 0.00008
Rh9 0.00003 0.00000 -0.00153
Rh10 0.00089 0.00000 0.03659
Rh11 0.00018 0.00000 0.01396
Rh12 -0.00007 0.00000 -0.00035
Rh13 0.00408 0.00000 0.00177
Rh14 -0.00010 0.00000 0.00112
Rh15 -0.00010 0.00000 0.00075
Rh16 0.00000 0.00000 0.00195
Rh17 -0.00004 0.00000 -0.00223
Rh18 0.00001 0.00000 0.00201
Rh19 0.00002 0.00000 0.00029
Rh20 0.00002 0.00000 -0.00139
Rh21 0.00000 0.00000 0.00036
Rh22 -0.00013 0.00000 0.01102
Rh23 0.00310 0.00000 0.03568
Rh24 -0.00001 0.00000 -0.00086
Rh25 -0.00003 0.00000 -0.00153
Rh26 0.00288 0.00000 0.03658
Rh27 -0.00014 0.00000 0.01060
Rh28 -0.00004 0.00000 -0.00035
Rh29 -0.01234 0.00001 -0.19619
Rh30 0.00035 0.00000 0.00112
Rh31 0.00000 0.00000 0.00039
Rh32 0.00030 0.00000 0.00075
Au1 0.00000 0.00000 0.00070
Au2 0.00000 0.00000 -0.00069
Au3 0.00000 0.00000 0.00072
Au4 0.00000 0.00000 0.00381
Au5 0.00000 0.00000 -0.00010
Au6 0.00000 0.00000 -0.00176
Au7 0.00000 0.00000 -0.00092
Au8 0.00000 0.00000 0.00072
Au9 0.00000 0.00000 -0.00069
Au10 0.00000 0.00000 -0.00242
Au11 0.00000 0.00000 -0.00010
Au12 0.00001 0.00000 -0.00259

Rh29 moved by -0.00121 0.00000 -0.01495
Ge1 0.00000 0.00000 -0.00053
Ge2 0.00000 0.00000 0.00082
Ge3 -0.00003 0.00000 0.00027
Ge4 -0.00002 0.00000 0.00030
Rh1 0.00002 0.00000 -0.00020
Rh2 0.00002 0.00000 0.00109
Rh3 -0.00002 0.00000 -0.00061
Rh4 0.00001 0.00000 0.00029
Rh5 0.00001 0.00000 0.00040
Rh6 -0.00026 0.00000 -0.01302
Rh7 -0.00086 0.00000 -0.03405
Rh8 -0.00008 0.00000 -0.00220
Rh9 -0.00003 0.00000 -0.00189
Rh10 -0.00086 0.00000 -0.03863
Rh11 -0.00016 0.00000 -0.01457
Rh12 0.00007 0.00000 -0.00002
Rh13 -0.00407 0.00000 -0.00084
Rh14 0.00010 0.00000 0.00004
Rh15 0.00009 0.00000 -0.00119
Rh16 0.00000 0.00000 0.00161
Rh17 0.00005 0.00000 -0.00020
Rh18 -0.00001 0.00000 0.00200
Rh19 -0.00002 0.00000 0.00109
Rh20 -0.00001 0.00000 0.00258
Rh21 0.00000 0.00000 0.00029
Rh22 0.00011 0.00000 -0.01168
Rh23 -0.00272 0.00000 -0.03404
Rh24 0.00000 0.00000 0.00260
Rh25 0.00003 0.00000 -0.00189
Rh26 -0.00327 0.00000 -0.03864
Rh27 0.00017 0.00000 -0.00977
Rh28 0.00004 0.00000 -0.00002
Rh29 0.01233 -0.00001 0.19469
Rh30 -0.00033 0.00000 0.00003
Rh31 0.00000 0.00000 0.00048
Rh32 -0.00031 0.00000 -0.00119
Au1 0.00000 0.00000 0.00070
Au2 0.00000 0.00000 -0.00071
Au3 0.00000 0.00000 0.00067
Au4 0.00000 0.00000 0.00390
Au5 0.00000 0.00000 -0.00006
Au6 0.00000 0.00000 -0.00187
Au7 0.00000 0.00000 -0.00106
Au8 0.00000 0.00000 0.00067
Au9 0.00000 0.00000 -0.00071
Au10 0.00000 0.00000 -0.00249
Au11 0.00000 0.00000 -0.00006
Au12 -0.00001 0.00000 -0.00232

Rh31 moved by 0.00121 0.00000 0.01495
Ge1 0.00000 0.00000 -0.00055
Ge2 0.00000 0.00000 0.00103
Ge3 0.00231 0.00000 -0.02606
Ge4 0.00000 0.00000 0.00116
Rh1 0.00001 0.00000 -0.00130
Rh2 0.00000 0.00000 0.00082
Rh3 0.00000 0.00000 -0.00006
Rh4 0.00000 0.00000 0.00017
Rh5 0.00000 0.00000 0.00103
Rh6 -0.00003 0.00000 0.00044
Rh7 0.00000 0.00000 -0.00098
Rh8 0.00041 0.00000 0.01000
Rh9 -0.00083 0.00000 0.06438
Rh10 0.00000 0.00000 0.00020
Rh11 -0.00002 0.00000 -0.00042
Rh12 -0.00088 0.00000 0.05269
Rh13 0.00002 0.00000 0.00152
Rh14 0.00001 0.00000 -0.00054
Rh15 -0.00002 0.00000 -0.00048
Rh16 0.00000 0.00000 0.00174
Rh17 0.00000 0.00000 -0.00130
Rh18 -0.00001 0.00000 0.00272
Rh19 0.00000 0.00000 0.00082
Rh20 -0.00001 0.00000 0.00096
Rh21 0.00000 0.00000 0.00017
Rh22 0.00001 0.00000 -0.00013
Rh23 -0.00010 0.00000 -0.00098
Rh24 -0.00021 0.00000 0.02081
Rh25 0.00597 0.00000 0.06440
Rh26 0.00003 0.00000 0.00020
Rh27 0.00013 0.00000 -0.00045
Rh28 0.00431 0.00000 0.05267
Rh29 0.00000 0.00000 -0.00080
Rh30 0.00020 0.00000 -0.00054
Rh31 -0.01134 0.00002 -0.25051
Rh32 0.00002 0.00000 -0.00048
Au1 0.00001 0.00000 0.00111
Au2 0.00000 0.00000 -0.00061
Au3 0.00000 0.00000 0.00046
Au4 0.00000 0.00000 0.00425
Au5 0.00004 0.00000 -0.00040
Au6 0.00016 0.00000 0.00261
Au7 -0.00001 0.00000 -0.00116
Au8 -0.00001 0.00000 0.00046
Au9 0.00000 0.00000 -0.00061
Au10 0.00000 0.00000 -0.00259
Au11 -0.00004 0.00000 -0.00040
Au12 -0.00012 0.00000 0.00451

Rh31 moved by -0.00121 0.00000 -0.01495
Ge1 0.00000 0.00000 -0.00066
Ge2 0.00000 0.00000 0.00085
Ge3 -0.00230 0.00000 0.02609
Ge4 0.00000 0.00000 0.00132
Rh1 -0.00001 0.00000 -0.00109
Rh2 0.00000 0.00000 0.00054
Rh3 0.00000 0.00000 -0.00051
Rh4 0.00000 0.00000 0.00047
Rh5 0.00000 0.00000 0.00148
Rh6 0.00003 0.00000 0.00096
Rh7 0.00001 0.00000 0.00027
Rh8 -0.00043 0.00000 -0.01290
Rh9 0.00077 0.00001 -0.06571
Rh10 0.00000 0.00000 0.00012
Rh11 0.00001 0.00000 -0.00039
Rh12 0.00095 0.00000 -0.05492
Rh13 -0.00001 0.00000 -0.00069
Rh14 -0.00003 0.00000 0.00180
Rh15 0.00002 0.00000 -0.00005
Rh16 0.00000 0.00000 0.00180
Rh17 0.00000 0.00000 -0.00109
Rh18 0.00001 0.00000 0.00129
Rh19 0.00000 0.00000 0.00054
Rh20 0.00001 0.00000 0.00022
Rh21 0.00000 0.00000 0.00048
Rh22 -0.00001 0.00000 -0.00022
Rh23 0.00011 0.00000 0.00028
Rh24 0.00019 0.00000 -0.01895
Rh25 -0.00535 0.00001 -0.06569
Rh26 -0.00003 0.00000 0.00012
Rh27 -0.00013 0.00000 0.00091
Rh28 -0.00483 0.00000 -0.05494
Rh29 0.00000 0.00000 -0.00072
Rh30 -0.00022 0.00000 0.00180
Rh31 0.01126 -0.00002 0.25115
Rh32 -0.00002 0.00000 -0.00005
Au1 -0.00001 0.00000 0.00027
Au2 0.00000 0.00000 -0.00080
Au3 0.00000 0.00000 0.00091
Au4 -0.00001 0.00000 0.00348
Au5 -0.00004 0.00000 0.00022
Au6 -0.00015 0.00000 -0.00601
Au7 0.00001 0.00000 -0.00077
Au8 0.00001 0.00000 0.00091
Au9 0.00000 0.00000 -0.00080
Au10 0.00000 0.00000 -0.00232
Au11 0.00003 0.00000 0.00022
Au12 0.00014 0.00000 -0.00925

Au1 moved by 0.00121 0.00000 0.01495
Ge1 0.00001 0.00000 -0.00028
Ge2 0.00000 0.00000 0.00087
Ge3 -0.00001 0.00000 -0.00046
Ge4 0.00000 0.00000 0.00120
Rh1 0.00000 0.00000 -0.00119
Rh2 0.00000 0.00000 0.00077
Rh3 0.00000 0.00000 -0.00033
Rh4 -0.00001 0.00000 0.00035
Rh5 0.00000 0.00000 0.00126
Rh6 0.00000 0.00000 0.00067
Rh7 0.00000 0.00000 -0.00037
Rh8 0.00000 0.00000 -0.00124
Rh9 0.00002 0.00000 -0.00174
Rh10 0.00000 0.00000 0.00015
Rh11 0.00000 0.00000 -0.00044
Rh12 0.00000 0.00000 0.00006
Rh13 0.00000 0.00000 0.00042
Rh14 0.00000 0.00000 0.00065
Rh15 0.00000 0.00000 -0.00026
Rh16 0.00000 0.00000 0.00175
Rh17 0.00000 0.00000 -0.00119
Rh18 -0.00003 0.00000 0.00128
Rh19 0.00000 0.00000 0.00077
Rh20 0.00000 0.00000 0.00060
Rh21 0.00001 0.00000 0.00035
Rh22 0.00000 0.00000 -0.00013
Rh23 0.00000 0.00000 -0.00037
Rh24 0.00000 0.00000 0.00082
Rh25 -0.00001 0.00000 -0.00175
Rh26 0.00000 0.00000 0.00015
Rh27 0.00000 0.00000 0.00031
Rh28 0.00001 0.00000 0.00006
Rh29 0.00000 0.00000 -0.00075
Rh30 -0.00001 0.00000 0.00065
Rh31 0.00001 0.00000 0.00086
Rh32 0.00000 0.00000 -0.00026
Au1 -0.01146 0.00000 -0.06353
Au2 0.00141 0.00000 0.02433
Au3 0.00005 0.00000 0.00078
Au4 -0.00010 0.00000 0.00305
Au5 0.00097 0.00000 0.01983
Au6 0.00002 0.00000 0.00096
Au7 0.01056 0.00000 -0.03052
Au8 -0.00002 0.00000 0.00078
Au9 -0.00073 0.00000 0.02433
Au10 0.00003 0.00000 -0.00008
Au11 -0.00062 0.00000 0.01983
Au12 -0.00010 0.00000 -0.00300

Au1 moved by -0.00121 0.00000 -0.01495
Ge1 0.00000 0.00000 -0.00097
Ge2 0.00000 0.00000 0.00101
Ge3 0.00001 0.00000 0.00055
Ge4 0.00000 0.00000 0.00127
Rh1 0.00000 0.00000 -0.00122
Rh2 0.00000 0.00000 0.00060
Rh3 0.00000 0.00000 -0.00029
Rh4 0.00001 0.00000 0.00031
Rh5 0.00000 0.00000 0.00130
Rh6 0.00000 0.00000 0.00070
Rh7 0.00000 0.00000 -0.00037
Rh8 0.00000 0.00000 -0.00097
Rh9 -0.00002 0.00000 -0.00167
Rh10 0.00000 0.00000 0.00015
Rh11 0.00000 0.00000 -0.00043
Rh12 0.00000 0.00000 -0.00044
Rh13 0.00000 0.00000 0.00045
Rh14 0.00000 0.00000 0.00064
Rh15 0.00000 0.00000 -0.00027
Rh16 0.00000 0.00000 0.00179
Rh17 0.00000 0.00000 -0.00122
Rh18 0.00003 0.00000 0.00276
Rh19 0.00000 0.00000 0.00060
Rh20 0.00000 0.00000 0.00061
Rh21 -0.00001 0.00000 0.00031
Rh22 0.00000 0.00000 -0.00015
Rh23 0.00000 0.00000 -0.00037
Rh24 0.00000 0.00000 0.00090
Rh25 0.00001 0.00000 -0.00167
Rh26 0.00000 0.00000 0.00015
Rh27 0.00000 0.00000 0.00023
Rh28 -0.00001 0.00000 -0.00044
Rh29 0.00000 0.00000 -0.00076
Rh30 0.00001 0.00000 0.00064
Rh31 -0.00001 0.00000 0.00002
Rh32 0.00000 0.00000 -0.00027
Au1 0.01147 0.00000 0.06446
Au2 -0.00123 0.00000 -0.02438
Au3 -0.00005 0.00000 0.00061
Au4 0.00009 0.00000 0.00467
Au5 -0.00111 0.00000 -0.02111
Au6 -0.00002 0.00000 -0.00463
Au7 -0.01061 0.00000 0.02853
Au8 0.00002 0.00000 0.00061
Au9 0.00068 0.00000 -0.02438
Au10 -0.00002 0.00000 -0.00483
Au11 0.00066 0.00000 -0.02111
Au12 0.00011 0.00000 -0.00192

Au2 moved by 0.00120 0.00121 0.01490
Ge1 0.00002 -0.00001 -0.00030
Ge2 0.00000 0.00000 0.00090
Ge3 -0.00002 0.00002 -0.00012
Ge4 0.00000 0.00000 0.00122
Rh1 0.00000 0.00000 -0.00122
Rh2 0.00000 0.00000 0.00061
Rh3 0.00000 0.00000 -0.00030
Rh4 -0.00001 -0.00001 0.00033
Rh5 0.00000 0.00000 0.00130
Rh6 0.00000 0.00000 0.00070
Rh7 0.00000 0.00000 -0.00040
Rh8 0.00000 0.00000 -0.00119
Rh9 0.00004 -0.00001 -0.00062
Rh10 0.00000 0.00000 0.00015
Rh11 0.00000 0.00000 -0.00039
Rh12 0.00000 -0.00001 -0.00017
Rh13 0.00000 0.00000 0.00042
Rh14 0.00000 0.00000 0.00066
Rh15 0.00000 0.00000 -0.00028
Rh16 0.00000 0.00000 0.00180
Rh17 0.00000 0.00000 -0.00120
Rh18 -0.00003 0.00004 0.00188
Rh19 0.00000 0.00000 0.00070
Rh20 0.00000 0.00000 0.00061
Rh21 0.00001 0.00001 0.00043
Rh22 0.00000 0.00000 -0.00013
Rh23 0.00000 0.00000 -0.00033
Rh24 0.00000 0.00000 0.00097
Rh25 0.00001 -0.00003 -0.00255
Rh26 0.00000 0.00000 0.00013
Rh27 0.00000 0.00000 0.00024
Rh28 0.00001 0.00000 -0.00019
Rh29 0.00000 0.00000 -0.00075
Rh30 0.00000 0.00000 0.00060
Rh31 0.00000 0.00000 0.00054
Rh32 0.00000 0.00000 -0.00026
Au1 0.00123 -0.00067 0.02429
Au2 -0.01105 -0.01175 -0.06257
Au3 0.00005 0.00000 0.00342
Au4 0.00082 -0.00056 0.02056
Au5 -0.00012 -0.00011 -0.00062
Au6 0.00002 -0.00002 -0.00173
Au7 -0.00064 0.00098 0.01800
Au8 -0.00011 -0.00014 0.00018
Au9 0.01056 0.01054 -0.03004
Au10 -0.00081 0.00170 0.02481
Au11 0.00003 0.00003 0.00240
Au12 -0.00002 0.00001 -0.00251

Au2 moved by -0.00120 -0.00121 -0.01490
Ge1 -0.00002 0.00001 -0.00093
Ge2 0.00000 0.00000 0.00098
Ge3 0.00002 -0.00002 0.00021
Ge4 0.00000 0.00000 0.00125
Rh1 0.00000 0.00000 -0.00119
Rh2 0.00000 0.00000 0.00076
Rh3 0.00000 0.00000 -0.00032
Rh4 0.00001 0.00001 0.00032
Rh5 0.00000 0.00000 0.00126
Rh6 0.00000 0.00000 0.00066
Rh7 0.00000 0.00000 -0.00034
Rh8 0.00000 0.00000 -0.00102
Rh9 -0.00004 0.00000 -0.00281
Rh10 0.00000 0.00000 0.00015
Rh11 0.00000 0.00000 -0.00048
Rh12 0.00000 0.00001 -0.00022
Rh13 0.00000 0.00000 0.00045
Rh14 0.00000 0.00000 0.00063
Rh15 0.00000 0.00000 -0.00024
Rh16 0.00000 0.00000 0.00174
Rh17 0.00000 0.00000 -0.00121
Rh18 0.00002 -0.00004 0.00213
Rh19 0.00000 0.00000 0.00067
Rh20 0.00000 0.00000 0.00060
Rh21 -0.00001 -0.00001 0.00023
Rh22 0.00000 0.00000 -0.00015
Rh23 0.00000 0.00000 -0.00041
Rh24 0.00000 0.00000 0.00074
Rh25 0.00000 0.00003 -0.00088
Rh26 0.00000 0.00000 0.00017
Rh27 0.00000 0.00000 0.00029
Rh28 -0.00001 0.00000 -0.00020
Rh29 0.00000 0.00000 -0.00076
Rh30 0.00000 0.00000 0.00069
Rh31 0.00000 0.00000 0.00035
Rh32 0.00000 0.00000 -0.00026
Au1 -0.00141 0.00072 -0.02425
Au2 0.01113 0.01167 0.06124
Au3 -0.00005 0.00000 -0.00202
Au4 -0.00072 0.00052 -0.01192
Au5 0.00013 0.00012 0.00044
Au6 -0.00002 0.00001 -0.00191
Au7 0.00068 -0.00112 -0.02106
Au8 0.00010 0.00013 0.00123
Au9 -0.01055 -0.01054 0.02865
Au10 0.00076 -0.00149 -0.02827
Au11 -0.00003 -0.00003 -0.00258
Au12 0.00002 -0.00001 -0.00240

Au3 moved by 0.00120 0.00121 0.01490
Ge1 0.00027 -0.00033 0.00763
Ge2 -0.00003 -0.00003 0.00127
Ge3 0.00000 -0.00001 0.00024
Ge4 0.00000 -0.00001 0.00145
Rh1 0.00000 0.00000 -0.00122
Rh2 0.00002 0.00006 0.00139
Rh3 0.00000 0.00001 -0.00039
Rh4 0.00022 0.00007 -0.00008
Rh5 -0.00002 0.00000 0.00116
Rh6 0.00000 0.00000 0.00069
Rh7 0.00000 0.00000 -0.00038
Rh8 0.00000 0.00000 -0.00108
Rh9 -0.00001 0.00001 -0.00216
Rh10 0.00000 0.00001 0.00018
Rh11 0.00000 0.00000 -0.00044
Rh12 0.00000 0.00001 -0.00019
Rh13 0.00000 0.00000 0.00045
Rh14 0.00000 0.00000 0.00065
Rh15 0.00000 0.00000 -0.00029
Rh16 -0.00003 0.00008 0.00208
Rh17 0.00000 0.00001 -0.00130
Rh18 -0.00104 0.00226 0.03366
Rh19 -0.00001 -0.00003 0.00025
Rh20 0.00000 0.00000 0.00069
Rh21 -0.00002 0.00005 0.00080
Rh22 0.00000 0.00000 -0.00013
Rh23 0.00000 0.00000 -0.00039
Rh24 0.00000 0.00000 0.00084
Rh25 0.00000 0.00004 -0.00124
Rh26 -0.00001 0.00000 0.00008
Rh27 0.00000 0.00000 0.00031
Rh28 0.00001 0.00000 -0.00029
Rh29 0.00000 0.00000 -0.00073
Rh30 0.00000 0.00000 0.00065
Rh31 0.00000 -0.00001 0.00023
Rh32 0.00000 0.00000 -0.00023
Au1 0.00005 -0.00002 0.00077
Au2 0.00005 0.00000 0.00203
Au3 -0.01023 -0.01368 -0.05644
Au4 -0.00060 0.00161 0.03113
Au5 0.00003 0.00003 0.00018
Au6 0.00000 0.00001 -0.00182
Au7 -0.00004 0.00001 -0.00106
Au8 0.01073 0.01073 -0.02854
Au9 -0.00014 -0.00011 -0.00124
Au10 0.00081 -0.00069 0.01372
Au11 -0.00004 -0.00004 -0.00053
Au12 0.00001 0.00000 -0.00236

Au3 moved by -0.00120 -0.00121 -0.01490
Ge1 -0.00024 0.00031 -0.00874
Ge2 0.00003 0.00002 0.00063
Ge3 0.00000 0.00001 -0.00016
Ge4 0.00000 0.00001 0.00102
Rh1 0.00000 0.00000 -0.00119
Rh2 -0.00002 -0.00005 0.00000
Rh3 0.00000 -0.00001 -0.00023
Rh4 -0.00021 -0.00006 0.00072
Rh5 0.00002 0.00000 0.00139
Rh6 0.00000 0.00000 0.00068
Rh7 0.00000 0.00000 -0.00035
Rh8 0.00000 0.00000 -0.00114
Rh9 0.00001 -0.00001 -0.00126
Rh10 0.00000 -0.00001 0.00011
Rh11 0.00000 0.00000 -0.00043
Rh12 0.00000 -0.00001 -0.00020
Rh13 0.00000 0.00000 0.00042
Rh14 0.00000 0.00000 0.00064
Rh15 0.00000 0.00000 -0.00023
Rh16 0.00002 -0.00007 0.00149
Rh17 0.00000 0.00000 -0.00111
Rh18 0.00095 -0.00197 -0.02770
Rh19 0.00001 0.00003 0.00112
Rh20 0.00000 0.00000 0.00052
Rh21 0.00001 -0.00004 -0.00023
Rh22 0.00000 0.00000 -0.00015
Rh23 0.00000 0.00000 -0.00035
Rh24 0.00000 0.00000 0.00087
Rh25 0.00000 -0.00004 -0.00219
Rh26 0.00000 0.00000 0.00022
Rh27 0.00000 0.00000 0.00023
Rh28 -0.00001 0.00000 -0.00010
Rh29 0.00000 0.00000 -0.00078
Rh30 0.00000 0.00000 0.00064
Rh31 0.00000 0.00001 0.00068
Rh32 0.00000 0.00000 -0.00029
Au1 -0.00005 0.00002 0.00060
Au2 -0.00005 0.00000 -0.00341
Au3 0.01036 0.01355 0.05837
Au4 0.00065 -0.00182 -0.02502
Au5 -0.00003 -0.00003 -0.00035
Au6 0.00000 -0.00001 -0.00181
Au7 0.00004 -0.00001 -0.00092
Au8 -0.01075 -0.01072 0.02994
Au9 0.00014 0.00011 -0.00019
Au10 -0.00092 0.00073 -0.01958
Au11 0.00004 0.00004 0.00037
Au12 -0.00001 0.00000 -0.00255

Au4 moved by 0.00121 0.00000 0.01495
Ge1 0.00008 0.00000 0.00045
Ge2 0.00001 0.00000 0.00063
Ge3 -0.00002 0.00000 -0.00037
Ge4 0.00000 0.00000 0.00120
Rh1 0.00000 0.00000 -0.00120
Rh2 0.00000 0.00000 0.00073
Rh3 0.00000 0.00000 -0.00033
Rh4 -0.00002 0.00000 0.00082
Rh5 0.00000 0.00000 0.00125
Rh6 0.00000 0.00000 0.00064
Rh7 0.00000 0.00000 -0.00037
Rh8 0.00000 0.00000 -0.00123
Rh9 0.00004 0.00000 -0.00146
Rh10 0.00000 0.00000 0.00017
Rh11 0.00000 0.00000 -0.00050
Rh12 0.00000 0.00000 -0.00003
Rh13 0.00000 0.00000 0.00049
Rh14 0.00000 0.00000 0.00065
Rh15 0.00000 0.00000 -0.00025
Rh16 0.00001 0.00000 0.00206
Rh17 0.00000 0.00000 -0.00120
Rh18 -0.00026 0.00000 0.00180
Rh19 0.00000 0.00000 0.00073
Rh20 0.00000 0.00000 0.00063
Rh21 0.00005 0.00000 0.00082
Rh22 0.00000 0.00000 -0.00013
Rh23 0.00000 0.00000 -0.00037
Rh24 0.00000 0.00000 0.00081
Rh25 0.00001 0.00000 -0.00146
Rh26 0.00000 0.00000 0.00017
Rh27 0.00000 0.00000 0.00037
Rh28 0.00002 0.00000 -0.00003
Rh29 0.00000 0.00000 -0.00080
Rh30 0.00000 0.00000 0.00065
Rh31 0.00000 0.00000 0.00083
Rh32 0.00000 0.00000 -0.00025
Au1 -0.00009 0.00000 -0.00013
Au2 0.00072 0.00000 0.01513
Au3 -0.00066 0.00000 0.02965
Au4 -0.01148 0.00000 -0.06098
Au5 -0.00003 0.00000 -0.00025
Au6 0.00001 0.00000 -0.00147
Au7 0.00001 0.00000 0.00150
Au8 0.00182 0.00000 0.02966
Au9 -0.00053 0.00000 0.01513
Au10 0.01028 0.00000 -0.03080
Au11 0.00003 0.00000 -0.00025
Au12 -0.00001 0.00000 -0.00305

Au4 moved by -0.00121 0.00000 -0.01495
Ge1 -0.00007 0.00000 -0.00171
Ge2 -0.00001 0.00000 0.00125
Ge3 0.00002 0.00000 0.00046
Ge4 0.00000 0.00000 0.00127
Rh1 0.00000 0.00000 -0.00121
Rh2 0.00000 0.00000 0.00065
Rh3 0.00000 0.00000 -0.00029
Rh4 0.00001 0.00000 -0.00016
Rh5 0.00000 0.00000 0.00131
Rh6 0.00000 0.00000 0.00072
Rh7 0.00000 0.00000 -0.00037
Rh8 0.00000 0.00000 -0.00098
Rh9 -0.00004 0.00000 -0.00195
Rh10 0.00000 0.00000 0.00013
Rh11 0.00000 0.00000 -0.00037
Rh12 0.00000 0.00000 -0.00036
Rh13 0.00000 0.00000 0.00038
Rh14 0.00000 0.00000 0.00064
Rh15 0.00000 0.00000 -0.00027
Rh16 -0.00001 0.00000 0.00149
Rh17 0.00000 0.00000 -0.00121
Rh18 0.00024 0.00000 0.00231
Rh19 0.00000 0.00000 0.00065
Rh20 0.00000 0.00000 0.00058
Rh21 -0.00004 0.00000 -0.00016
Rh22 0.00000 0.00000 -0.00015
Rh23 0.00000 0.00000 -0.00037
Rh24 0.00000 0.00000 0.00090
Rh25 -0.00001 0.00000 -0.00195
Rh26 0.00000 0.00000 0.00013
Rh27 0.00000 0.00000 0.00017
Rh28 -0.00002 0.00000 -0.00036
Rh29 0.00000 0.00000 -0.00071
Rh30 0.00000 0.00000 0.00064
Rh31 0.00000 0.00000 0.00006
Rh32 0.00000 0.00000 -0.00027
Au1 0.00010 0.00000 0.00149
Au2 -0.00083 0.00000 -0.01745
Au3 0.00060 0.00000 -0.02668
Au4 0.01149 -0.00001 0.06735
Au5 0.00003 0.00000 0.00008
Au6 -0.00001 0.00000 -0.00218
Au7 -0.00001 0.00000 -0.00348
Au8 -0.00160 0.00000 -0.02668
Au9 0.00057 0.00000 -0.01745
Au10 -0.01039 0.00000 0.02588
Au11 -0.00003 0.00000 0.00008
Au12 0.00001 0.00000 -0.00187

Au5 moved by 0.00120 0.00121 0.01490
Ge1 0.00000 0.00000 -0.00066
Ge2 0.00000 0.00000 0.00101
Ge3 0.00001 0.00004 0.00044
Ge4 0.00000 0.00000 0.00123
Rh1 0.00000 0.00000 -0.00122
Rh2 0.00000 0.00000 0.00059
Rh3 0.00000 0.00000 -0.00028
Rh4 0.00000 0.00000 0.00037
Rh5 0.00000 0.00000 0.00130
Rh6 0.00000 0.00000 0.00067
Rh7 0.00000 0.00000 -0.00042
Rh8 0.00000 0.00000 -0.00114
Rh9 -0.00004 0.00004 0.00096
Rh10 0.00000 0.00000 0.00017
Rh11 0.00000 0.00000 -0.00040
Rh12 0.00000 -0.00002 -0.00040
Rh13 0.00000 0.00000 0.00044
Rh14 0.00000 0.00001 0.00071
Rh15 0.00000 0.00000 -0.00024
Rh16 0.00000 0.00000 0.00176
Rh17 0.00000 0.00000 -0.00118
Rh18 -0.00002 0.00004 0.00225
Rh19 0.00000 0.00000 0.00070
Rh20 0.00000 0.00000 0.00057
Rh21 0.00000 0.00000 0.00023
Rh22 0.00000 0.00000 -0.00013
Rh23 0.00001 0.00000 -0.00027
Rh24 0.00001 -0.00001 0.00092
Rh25 -0.00013 -0.00011 -0.00282
Rh26 0.00000 0.00000 0.00013
Rh27 0.00000 0.00000 0.00016
Rh28 0.00002 0.00000 -0.00007
Rh29 0.00000 0.00000 -0.00077
Rh30 -0.00001 0.00000 0.00061
Rh31 0.00004 -0.00003 0.00014
Rh32 0.00000 0.00000 -0.00028
Au1 0.00110 -0.00065 0.02166
Au2 -0.00013 -0.00012 -0.00122
Au3 0.00003 0.00003 0.00096
Au4 -0.00003 0.00003 0.00369
Au5 -0.01138 -0.01187 -0.06368
Au6 -0.00062 0.00121 0.02013
Au7 -0.00073 0.00148 0.02453
Au8 -0.00004 -0.00004 0.00024
Au9 0.00003 0.00003 0.00180
Au10 0.00004 -0.00004 -0.00233
Au11 0.01066 0.01064 -0.03081
Au12 0.00119 -0.00065 0.01999

Au5 moved by -0.00120 -0.00121 -0.01490
Ge1 0.00000 0.00000 -0.00057
Ge2 0.00000 0.00000 0.00088
Ge3 0.00000 -0.00004 -0.00036
Ge4 0.00000 0.00000 0.00124
Rh1 0.00000 0.00000 -0.00119
Rh2 0.00000 0.00000 0.00077
Rh3 0.00000 0.00000 -0.00034
Rh4 0.00000 0.00000 0.00029
Rh5 0.00000 0.00000 0.00126
Rh6 0.00000 0.00000 0.00070
Rh7 0.00000 0.00000 -0.00031
Rh8 0.00000 0.00000 -0.00107
Rh9 0.00004 -0.00004 -0.00434
Rh10 0.00000 0.00000 0.00013
Rh11 0.00000 0.00000 -0.00047
Rh12 0.00000 0.00002 0.00002
Rh13 0.00000 0.00000 0.00043
Rh14 0.00000 -0.00001 0.00058
Rh15 0.00000 0.00000 -0.00028
Rh16 0.00000 0.00000 0.00178
Rh17 0.00000 0.00000 -0.00123
Rh18 0.00002 -0.00004 0.00177
Rh19 0.00000 0.00000 0.00067
Rh20 0.00000 0.00000 0.00065
Rh21 0.00000 0.00000 0.00042
Rh22 0.00000 0.00000 -0.00015
Rh23 -0.00001 0.00000 -0.00047
Rh24 -0.00001 0.00001 0.00079
Rh25 0.00013 0.00012 -0.00064
Rh26 0.00000 0.00000 0.00017
Rh27 0.00000 0.00000 0.00038
Rh28 -0.00002 0.00000 -0.00032
Rh29 0.00000 0.00000 -0.00074
Rh30 0.00001 0.00000 0.00068
Rh31 -0.00004 0.00004 0.00076
Rh32 0.00000 0.00000 -0.00024
Au1 -0.00096 0.00061 -0.01915
Au2 0.00012 0.00011 -0.00016
Au3 -0.00003 -0.00003 0.00043
Au4 0.00003 -0.00003 0.00403
Au5 0.01141 0.01184 0.06346
Au6 0.00066 -0.00138 -0.02502
Au7 0.00069 -0.00129 -0.02513
Au8 0.00003 0.00004 0.00114
Au9 -0.00003 -0.00003 -0.00319
Au10 -0.00003 0.00004 -0.00259
Au11 -0.01065 -0.01065 0.03066
Au12 -0.00135 0.00070 -0.02615

Au6 moved by 0.00121 0.00000 0.01495
Ge1 0.00000 0.00000 -0.00052
Ge2 0.00000 0.00000 0.00093
Ge3 0.00015 0.00000 0.00713
Ge4 0.00000 0.00000 0.00124
Rh1 0.00000 0.00000 -0.00121
Rh2 0.00000 0.00000 0.00068
Rh3 0.00000 0.00000 -0.00043
Rh4 0.00000 0.00000 0.00035
Rh5 0.00000 0.00000 0.00130
Rh6 0.00000 0.00000 0.00068
Rh7 0.00000 0.00000 -0.00041
Rh8 0.00000 0.00000 0.00018
Rh9 0.00178 0.00000 0.03028
Rh10 0.00000 0.00000 0.00017
Rh11 -0.00001 0.00000 -0.00065
Rh12 -0.00006 0.00000 -0.00074
Rh13 0.00001 0.00000 0.00037
Rh14 0.00001 0.00000 0.00059
Rh15 0.00000 0.00000 -0.00027
Rh16 0.00000 0.00000 0.00180
Rh17 0.00000 0.00000 -0.00121
Rh18 0.00002 0.00000 0.00218
Rh19 0.00000 0.00000 0.00068
Rh20 0.00000 0.00000 0.00073
Rh21 0.00000 0.00000 0.00035
Rh22 0.00000 0.00000 -0.00009
Rh23 -0.00001 0.00000 -0.00041
Rh24 -0.00004 0.00000 0.00001
Rh25 -0.00019 0.00000 0.03029
Rh26 0.00000 0.00000 0.00017
Rh27 0.00002 0.00000 0.00057
Rh28 -0.00001 0.00000 -0.00074
Rh29 0.00000 0.00000 -0.00070
Rh30 0.00000 0.00000 0.00059
Rh31 0.00015 0.00000 0.00470
Rh32 0.00000 0.00000 -0.00027
Au1 0.00002 0.00000 0.00349
Au2 0.00002 0.00000 -0.00061
Au3 -0.00001 0.00000 0.00068
Au4 0.00001 0.00000 0.00422
Au5 -0.00067 0.00000 0.02321
Au6 -0.01338 0.00001 -0.09973
Au7 -0.00012 0.00000 -0.00148
Au8 0.00001 0.00000 0.00068
Au9 -0.00001 0.00000 -0.00061
Au10 -0.00001 0.00000 -0.00302
Au11 0.00137 0.00000 0.02321
Au12 0.01095 0.00000 -0.02832

Au6 moved by -0.00121 0.00000 -0.01495
Ge1 0.00000 0.00000 -0.00071
Ge2 0.00000 0.00000 0.00096
Ge3 -0.00015 0.00000 -0.00720
Ge4 0.00000 0.00000 0.00123
Rh1 0.00000 0.00000 -0.00120
Rh2 0.00000 0.00000 0.00068
Rh3 0.00000 0.00000 -0.00019
Rh4 0.00000 0.00000 0.00031
Rh5 0.00000 0.00000 0.00126
Rh6 0.00000 0.00000 0.00068
Rh7 0.00000 0.00000 -0.00033
Rh8 0.00000 0.00000 -0.00242
Rh9 -0.00204 0.00000 -0.03548
Rh10 0.00000 0.00000 0.00013
Rh11 0.00001 0.00000 -0.00022
Rh12 0.00006 0.00000 0.00038
Rh13 -0.00001 0.00000 0.00051
Rh14 -0.00001 0.00000 0.00069
Rh15 0.00000 0.00000 -0.00025
Rh16 0.00000 0.00000 0.00174
Rh17 0.00000 0.00000 -0.00120
Rh18 -0.00002 0.00000 0.00186
Rh19 0.00000 0.00000 0.00068
Rh20 0.00000 0.00000 0.00049
Rh21 0.00000 0.00000 0.00031
Rh22 0.00000 0.00000 -0.00018
Rh23 0.00001 0.00000 -0.00033
Rh24 0.00004 0.00000 0.00171
Rh25 0.00021 0.00000 -0.03547
Rh26 0.00000 0.00000 0.00013
Rh27 -0.00003 0.00000 -0.00002
Rh28 0.00001 0.00000 0.00037
Rh29 0.00000 0.00000 -0.00081
Rh30 -0.00001 0.00000 0.00069
Rh31 -0.00016 0.00000 -0.00393
Rh32 0.00000 0.00000 -0.00025
Au1 -0.00002 0.00000 -0.00210
Au2 -0.00002 0.00000 -0.00078
Au3 0.00000 0.00000 0.00069
Au4 -0.00001 0.00000 0.00351
Au5 0.00062 0.00000 -0.02210
Au6 0.01352 -0.00001 0.09733
Au7 0.00011 0.00000 -0.00046
Au8 -0.00001 0.00000 0.00069
Au9 0.00001 0.00000 -0.00078
Au10 0.00001 0.00000 -0.00192
Au11 -0.00121 0.00000 -0.02209
Au12 -0.01095 0.00000 0.02338

Au7 moved by 0.00121 0.00000 0.01495
Ge1 0.00000 0.00000 -0.00095
Ge2 0.00000 0.00000 0.00101
Ge3 0.00001 0.00000 0.00069
Ge4 0.00000 0.00000 0.00128
Rh1 0.00000 0.00000 -0.00120
Rh2 0.00000 0.00000 0.00068
Rh3 0.00000 0.00000 -0.00032
Rh4 0.00001 0.00000 0.00029
Rh5 0.00000 0.00000 0.00125
Rh6 0.00000 0.00000 0.00065
Rh7 0.00000 0.00000 -0.00040
Rh8 0.00000 0.00000 -0.00075
Rh9 -0.00004 0.00000 -0.00201
Rh10 0.00000 0.00000 0.00013
Rh11 0.00000 0.00000 -0.00043
Rh12 0.00000 0.00000 -0.00053
Rh13 0.00000 0.00000 0.00044
Rh14 0.00000 0.00000 0.00060
Rh15 0.00000 0.00000 -0.00026
Rh16 0.00000 0.00000 0.00177
Rh17 0.00000 0.00000 -0.00120
Rh18 0.00002 0.00000 0.00319
Rh19 0.00000 0.00000 0.00068
Rh20 0.00000 0.00000 0.00060
Rh21 -0.00001 0.00000 0.00029
Rh22 0.00000 0.00000 -0.00011
Rh23 0.00000 0.00000 -0.00040
Rh24 -0.00001 0.00000 0.00085
Rh25 0.00001 0.00000 -0.00201
Rh26 0.00000 0.00000 0.00013
Rh27 0.00000 0.00000 0.00028
Rh28 -0.00001 0.00000 -0.00053
Rh29 0.00000 0.00000 -0.00069
Rh30 0.00001 0.00000 0.00060
Rh31 -0.00001 0.00000 0.00026
Rh32 0.00000 0.00000 -0.00026
Au1 0.01061 0.00000 -0.02883
Au2 -0.00069 0.00000 0.01943
Au3 -0.00004 0.00000 0.00063
Au4 0.00001 0.00000 0.00635
Au5 -0.00069 0.00000 0.02414
Au6 -0.00011 0.00000 -0.00234
Au7 -0.01140 0.00000 -0.06417
Au8 0.00001 0.00000 0.00063
Au9 0.00111 0.00000 0.01943
Au10 -0.00010 0.00000 -0.00318
Au11 0.00129 0.00000 0.02413
Au12 0.00002 0.00000 0.00014

Au7 moved by -0.00121 0.00000 -0.01495
Ge1 0.00000 0.00000 -0.00027
Ge2 0.00000 0.00000 0.00088
Ge3 -0.00001 0.00000 -0.00059
Ge4 0.00000 0.00000 0.00119
Rh1 0.00000 0.00000 -0.00121
Rh2 0.00000 0.00000 0.00068
Rh3 0.00000 0.00000 -0.00031
Rh4 -0.00001 0.00000 0.00036
Rh5 0.00000 0.00000 0.00131
Rh6 0.00000 0.00000 0.00071
Rh7 0.00000 0.00000 -0.00034
Rh8 0.00000 0.00000 -0.00146
Rh9 0.00004 0.00000 -0.00142
Rh10 0.00000 0.00000 0.00017
Rh11 0.00000 0.00000 -0.00044
Rh12 0.00000 0.00000 0.00014
Rh13 0.00000 0.00000 0.00043
Rh14 0.00000 0.00000 0.00069
Rh15 0.00000 0.00000 -0.00027
Rh16 0.00000 0.00000 0.00178
Rh17 0.00000 0.00000 -0.00121
Rh18 -0.00002 0.00000 0.00082
Rh19 0.00000 0.00000 0.00068
Rh20 0.00000 0.00000 0.00061
Rh21 0.00001 0.00000 0.00036
Rh22 0.00000 0.00000 -0.00018
Rh23 0.00000 0.00000 -0.00034
Rh24 0.00000 0.00000 0.00086
Rh25 -0.00001 0.00000 -0.00142
Rh26 0.00000 0.00000 0.00017
Rh27 0.00000 0.00000 0.00026
Rh28 0.00001 0.00000 0.00014
Rh29 0.00000 0.00000 -0.00082
Rh30 -0.00001 0.00000 0.00069
Rh31 0.00001 0.00000 0.00065
Rh32 0.00000 0.00000 -0.00027
Au1 -0.01056 0.00000 0.03022
Au2 0.00064 0.00000 -0.01975
Au3 0.00003 0.00000 0.00076
Au4 -0.00001 0.00000 0.00138
Au5 0.00074 0.00000 -0.02568
Au6 0.00012 0.00000 -0.00131
Au7 0.01140 0.00000 0.06279
Au8 -0.00001 0.00000 0.00076
Au9 -0.00097 0.00000 -0.01975
Au10 0.00010 0.00000 -0.00170
Au11 -0.00147 0.00000 -0.02569
Au12 -0.00002 0.00000 -0.00508

Au10 moved by 0.00121 0.00000 0.01495
Ge1 -0.00008 0.00000 0.00005
Ge2 -0.00001 0.00000 0.00096
Ge3 0.00002 0.00000 0.00043
Ge4 0.00000 0.00000 0.00137
Rh1 0.00000 0.00000 -0.00117
Rh2 0.00000 0.00000 0.00048
Rh3 0.00000 0.00000 -0.00041
Rh4 0.00002 0.00000 0.00115
Rh5 0.00000 0.00000 0.00123
Rh6 0.00000 0.00000 0.00072
Rh7 0.00000 0.00000 -0.00036
Rh8 0.00000 0.00000 -0.00097
Rh9 -0.00005 0.00000 -0.00186
Rh10 0.00000 0.00000 0.00016
Rh11 0.00000 0.00000 -0.00051
Rh12 0.00000 0.00000 -0.00035
Rh13 0.00000 0.00000 0.00038
Rh14 0.00000 0.00000 0.00068
Rh15 0.00000 0.00000 -0.00026
Rh16 0.00001 0.00000 0.00148
Rh17 0.00000 0.00000 -0.00117
Rh18 0.00001 0.00000 0.00322
Rh19 0.00000 0.00000 0.00048
Rh20 0.00000 0.00000 0.00066
Rh21 -0.00001 0.00000 0.00115
Rh22 0.00000 0.00000 -0.00019
Rh23 0.00000 0.00000 -0.00036
Rh24 0.00000 0.00000 0.00078
Rh25 -0.00001 0.00000 -0.00186
Rh26 0.00000 0.00000 0.00016
Rh27 0.00000 0.00000 0.00028
Rh28 -0.00001 0.00000 -0.00035
Rh29 0.00000 0.00000 -0.00072
Rh30 0.00000 0.00000 0.00068
Rh31 0.00000 0.00000 0.00032
Rh32 0.00000 0.00000 -0.00026
Au1 0.00003 0.00000 0.00305
Au2 -0.00076 0.00000 0.02519
Au3 0.00092 0.00000 0.01786
Au4 0.01039 0.00000 -0.02448
Au5 0.00004 0.00000 0.00005
Au6 -0.00001 0.00000 -0.00236
Au7 -0.00010 0.00000 -0.00174
Au8 -0.00074 0.00000 0.01785
Au9 0.00149 0.00000 0.02519
Au10 -0.01110 0.00000 -0.06457
Au11 -0.00004 0.00000 0.00005
Au12 0.00001 0.00000 -0.00212

Au10 moved by -0.00121 0.00000 -0.01495
Ge1 0.00008 0.00000 -0.00126
Ge2 0.00001 0.00000 0.00094
Ge3 -0.00002 0.00000 -0.00034
Ge4 0.00000 0.00000 0.00111
Rh1 0.00000 0.00000 -0.00124
Rh2 0.00000 0.00000 0.00088
Rh3 0.00000 0.00000 -0.00021
Rh4 -0.00002 0.00000 -0.00051
Rh5 0.00000 0.00000 0.00134
Rh6 0.00000 0.00000 0.00064
Rh7 0.00000 0.00000 -0.00038
Rh8 0.00000 0.00000 -0.00125
Rh9 0.00004 0.00000 -0.00156
Rh10 0.00000 0.00000 0.00014
Rh11 0.00000 0.00000 -0.00036
Rh12 0.00000 0.00000 -0.00004
Rh13 0.00000 0.00000 0.00049
Rh14 0.00000 0.00000 0.00061
Rh15 0.00000 0.00000 -0.00027
Rh16 -0.00001 0.00000 0.00206
Rh17 0.00000 0.00000 -0.00124
Rh18 -0.00001 0.00000 0.00076
Rh19 0.00000 0.00000 0.00088
Rh20 0.00000 0.00000 0.00056
Rh21 0.00001 0.00000 -0.00051
Rh22 0.00000 0.00000 -0.00009
Rh23 0.00000 0.00000 -0.00038
Rh24 0.00000 0.00000 0.00093
Rh25 0.00001 0.00000 -0.00156
Rh26 0.00000 0.00000 0.00014
Rh27 0.00000 0.00000 0.00026
Rh28 0.00001 0.00000 -0.00004
Rh29 0.00000 0.00000 -0.00079
Rh30 0.00000 0.00000 0.00061
Rh31 0.00000 0.00000 0.00059
Rh32 0.00000 0.00000 -0.00027
Au1 -0.00003 0.00000 -0.00169
Au2 0.00081 0.00000 -0.02806
Au3 -0.00081 0.00000 -0.01556
Au4 -0.01028 0.00000 0.03220
Au5 -0.00004 0.00000 -0.00021
Au6 0.00001 0.00000 -0.00127
Au7 0.00010 0.00000 -0.00026
Au8 0.00070 0.00000 -0.01556
Au9 -0.00170 0.00000 -0.02807
Au10 0.01108 0.00000 0.06086
Au11 0.00004 0.00000 -0.00021
Au12 -0.00001 0.00000 -0.00279

Au12 moved by 0.00121 0.00000 0.01495
Ge1 0.00000 0.00000 -0.00057
Ge2 0.00000 0.00000 0.00090
Ge3 0.00012 0.00000 0.00097
Ge4 0.00000 0.00000 0.00121
Rh1 0.00000 0.00000 -0.00126
Rh2 0.00000 0.00000 0.00074
Rh3 0.00000 0.00000 -0.00031
Rh4 0.00000 0.00000 0.00027
Rh5 0.00000 0.00000 0.00130
Rh6 0.00000 0.00000 0.00065
Rh7 0.00000 0.00000 -0.00029
Rh8 -0.00002 0.00000 -0.00189
Rh9 -0.00038 0.00000 0.02842
Rh10 0.00001 0.00000 0.00014
Rh11 0.00001 0.00000 -0.00035
Rh12 0.00006 0.00000 0.00113
Rh13 -0.00001 0.00000 0.00055
Rh14 0.00000 0.00000 0.00054
Rh15 0.00000 0.00000 -0.00021
Rh16 0.00000 0.00000 0.00176
Rh17 0.00000 0.00000 -0.00126
Rh18 -0.00001 0.00000 0.00189
Rh19 0.00000 0.00000 0.00074
Rh20 0.00000 0.00000 0.00059
Rh21 0.00000 0.00000 0.00027
Rh22 0.00000 0.00000 -0.00017
Rh23 0.00001 0.00000 -0.00029
Rh24 0.00003 0.00000 0.00092
Rh25 0.00202 0.00000 0.02841
Rh26 -0.00001 0.00000 0.00014
Rh27 -0.00002 0.00000 0.00012
Rh28 0.00009 0.00000 0.00113
Rh29 0.00001 0.00000 -0.00089
Rh30 -0.00003 0.00000 0.00054
Rh31 -0.00013 0.00000 0.00727
Rh32 0.00000 0.00000 -0.00021
Au1 -0.00011 0.00000 0.00016
Au2 -0.00002 0.00000 -0.00075
Au3 0.00001 0.00000 0.00079
Au4 -0.00001 0.00000 0.00326
Au5 0.00136 0.00000 0.02368
Au6 0.01096 0.00000 -0.02771
Au7 0.00002 0.00000 0.00163
Au8 0.00000 0.00000 0.00079
Au9 0.00001 0.00000 -0.00075
Au10 0.00001 0.00000 -0.00212
Au11 -0.00071 0.00000 0.02367
Au12 -0.01326 0.00001 -0.09554

Au12 moved by -0.00121 0.00000 -0.01495
Ge1 0.00000 0.00000 -0.00064
Ge2 0.00000 0.00000 0.00099
Ge3 -0.00012 0.00000 -0.00103
Ge4 0.00000 0.00000 0.00127
Rh1 0.00000 0.00000 -0.00115
Rh2 0.00000 0.00000 0.00062
Rh3 0.00000 0.00000 -0.00031
Rh4 0.00000 0.00000 0.00038
Rh5 0.00000 0.00000 0.00125
Rh6 0.00000 0.00000 0.00072
Rh7 0.00000 0.00000 -0.00045
Rh8 0.00002 0.00000 -0.00033
Rh9 0.00042 0.00000 -0.03341
Rh10 -0.00001 0.00000 0.00016
Rh11 -0.00001 0.00000 -0.00051
Rh12 -0.00006 0.00000 -0.00152
Rh13 0.00001 0.00000 0.00032
Rh14 0.00000 0.00000 0.00075
Rh15 0.00000 0.00000 -0.00032
Rh16 0.00000 0.00000 0.00178
Rh17 0.00000 0.00000 -0.00115
Rh18 0.00001 0.00000 0.00211
Rh19 0.00000 0.00000 0.00062
Rh20 0.00000 0.00000 0.00062
Rh21 0.00000 0.00000 0.00039
Rh22 0.00000 0.00000 -0.00012
Rh23 -0.00001 0.00000 -0.00045
Rh24 -0.00004 0.00000 0.00081
Rh25 -0.00228 0.00000 -0.03342
Rh26 0.00001 0.00000 0.00016
Rh27 0.00002 0.00000 0.00042
Rh28 -0.00010 0.00000 -0.00152
Rh29 -0.00001 0.00000 -0.00062
Rh30 0.00003 0.00000 0.00076
Rh31 0.00013 0.00000 -0.00650
Rh32 0.00000 0.00000 -0.00032
Au1 0.00010 0.00000 0.00124
Au2 0.00002 0.00000 -0.00065
Au3 -0.00001 0.00000 0.00059
Au4 0.00001 0.00000 0.00444
Au5 -0.00120 0.00000 -0.02261
Au6 -0.01094 0.00000 0.02398
Au7 -0.00002 0.00000 -0.00359
Au8 0.00000 0.00000 0.00060
Au9 -0.00001 0.00000 -0.00065
Au10 0.00000 0.00000 -0.00280
Au11 0.00066 0.00000 -0.02261
Au12 0.01338 -0.00001 0.09169
```

### The modes' shifts

Each relaxed mode's eigenvector was applied to the two cells' dynamical matrices, which gives its frequency in each to first order and keeps the modes paired. The bulk modulus from the two cells is 5.4716/0.02400 = 228.0 GPa. For the highest mode the slope is (260.97 − 249.24)/5.4716 = 2.14 cm⁻¹ per GPa, and its Grüneisen parameter, the modulus times the slope over the frequency, is 228.0 × 2.14/255.1 = 1.92. An error bar is half the difference between the slopes from squeezing and from stretching, so it holds both the noise and the curvature.

| cm⁻¹ | Symmetry | Squeezed | Stretched | Slope (cm⁻¹ per GPa) | Grüneisen parameter | Kinetic energy and motion |
| --- | --- | --- | --- | --- | --- | --- |
| 12.62 | E | 13.81 | 11.44 | 0.43 ± 0.02 | 7.83 | Au 69%, Rh 29% |
| 15.88 | E | 16.92 | 14.86 | 0.38 ± 0.01 | 5.42 | Au 67%, Rh 28% |
| 26.51 | E | 28.55 | 24.53 | 0.73 ± 0.02 | 6.32 | Au 52%, Rh 41% |
| 28.63 | E | 30.54 | 26.78 | 0.69 ± 0.02 | 5.47 | Au 65%, Rh 33% |
| 31.26 | A1 | 32.45 | 30.09 | 0.43 ± 0.01 | 3.14 | Au 54%, Rh 45% |
| 33.30 | A1 | 34.69 | 31.96 | 0.50 ± 0.01 | 3.41 | Rh 54%, Au 37% |
| 39.60 | E | 42.38 | 36.90 | 1.00 ± 0.02 | 5.77 | Au 54%, Rh 37% |
| 42.57 | E | 45.54 | 39.70 | 1.07 ± 0.02 | 5.72 | Au 70%, Rh 28% |
| 50.62 | E | 53.88 | 47.49 | 1.17 ± 0.02 | 5.27 | Au 55%, Rh 37% |
| 51.99 | E | 55.95 | 48.13 | 1.43 ± 0.04 | 6.27 | Au 82%, Rh 17% |
| 54.67 | B1 | 60.00 | 49.40 | 1.94 ± 0.06 | 8.08 | Au 100% |
| 55.53 | A1 | 61.12 | 50.05 | 2.02 ± 0.06 | 8.30 | Au 90% |
| 58.73 | B1 | 64.34 | 53.16 | 2.04 ± 0.07 | 7.93 | Au 100% |
| 59.94 | A1 | 63.60 | 56.41 | 1.31 ± 0.03 | 4.99 | Au 68%, Rh 30% |
| 63.49 | B1 | 68.87 | 58.17 | 1.95 ± 0.06 | 7.02 | Au 100% |
| 63.89 | A1 | 67.58 | 60.29 | 1.33 ± 0.03 | 4.76 | Au 68%, Rh 28% |
| 64.45 | E | 66.47 | 62.48 | 0.73 ± 0.02 | 2.58 | Rh 72%, Au 16% |
| 67.63 | A1 | 70.71 | 64.62 | 1.11 ± 0.03 | 3.76 | Au 60%, Rh 36% |
| 73.97 | E | 82.40 | 65.11 | 3.16 ± 0.19 | 9.74 | Rh 68%, Ge 24%; stretches Rh–Ge |
| 78.87 | E | 81.38 | 76.42 | 0.91 ± 0.03 | 2.62 | Rh 79% |
| 84.67 | A1 | 89.02 | 80.41 | 1.57 ± 0.04 | 4.24 | Au 100% |
| 88.04 | A1 | 91.41 | 84.77 | 1.21 ± 0.03 | 3.14 | Au 51%, Rh 44% |
| 88.42 | E | 90.99 | 85.91 | 0.93 ± 0.03 | 2.39 | Rh 81% |
| 94.49 | A1 | 98.02 | 91.03 | 1.28 ± 0.03 | 3.08 | Au 51%, Rh 44% |
| 99.01 | E | 101.65 | 96.40 | 0.96 ± 0.03 | 2.21 | Rh 91% |
| 110.81 | A1 | 114.99 | 106.74 | 1.51 ± 0.04 | 3.10 | Au 50%, Rh 43% |
| 111.37 | E | 114.13 | 108.64 | 1.00 ± 0.03 | 2.05 | Rh 91% |
| 117.61 | A1 | 123.01 | 112.35 | 1.95 ± 0.05 | 3.78 | Au 70%, Rh 26% |
| 124.12 | E | 127.00 | 121.29 | 1.04 ± 0.03 | 1.91 | Rh 84%, Ge 16% |
| 126.38 | E | 130.15 | 122.66 | 1.37 ± 0.04 | 2.47 | Rh 72%, Ge 28%; stretches Rh–Ge |
| 126.85 | E | 131.58 | 122.13 | 1.73 ± 0.07 | 3.11 | Rh 52%, Ge 46%; stretches Rh–Ge |
| 129.26 | A1 | 134.32 | 124.36 | 1.82 ± 0.04 | 3.21 | Au 50%, Rh 39% |
| 131.93 | E | 136.32 | 127.55 | 1.60 ± 0.06 | 2.77 | Ge 70%, Rh 30%; stretches Rh–Ge |
| 132.01 | A1 | 138.13 | 126.05 | 2.21 ± 0.05 | 3.81 | Au 72%, Rh 25% |
| 135.60 | E | 140.01 | 131.21 | 1.61 ± 0.06 | 2.70 | Rh 52%, Ge 48%; stretches Rh–Ge |
| 137.58 | B1 | 142.16 | 133.02 | 1.67 ± 0.06 | 2.77 | Rh 100%; stretches Rh–Ge |
| 141.15 | E | 144.87 | 137.44 | 1.36 ± 0.05 | 2.19 | Rh 83%, Ge 16%; stretches Rh–Ge |
| 144.94 | A1 | 149.00 | 140.94 | 1.47 ± 0.05 | 2.32 | Rh 67%, Ge 17%, Au 16% |
| 147.31 | E | 151.38 | 143.27 | 1.48 ± 0.05 | 2.29 | Rh 79%, Ge 19%; stretches Rh–Ge |
| 148.55 | E | 152.57 | 144.56 | 1.46 ± 0.05 | 2.25 | Rh 89%; stretches Rh–Ge |
| 150.72 | E | 154.72 | 146.72 | 1.46 ± 0.06 | 2.21 | Au 99% |
| 154.20 | A1 | 159.02 | 149.41 | 1.76 ± 0.06 | 2.60 | Ge 56%, Rh 40%; stretches Rh–Ge |
| 154.96 | B1 | 159.47 | 150.50 | 1.64 ± 0.05 | 2.41 | Rh 100% |
| 154.97 | E | 159.43 | 150.55 | 1.62 ± 0.06 | 2.39 | Au 97% |
| 156.08 | A1 | 160.99 | 151.21 | 1.79 ± 0.06 | 2.61 | Ge 58%, Rh 40%; stretches Rh–Ge |
| 157.03 | E | 160.91 | 153.20 | 1.41 ± 0.05 | 2.05 | Rh 97% |
| 158.43 | B1 | 162.69 | 154.20 | 1.55 ± 0.05 | 2.23 | Rh 100%; stretches Rh–Ge |
| 160.58 | A1 | 165.31 | 155.88 | 1.72 ± 0.06 | 2.45 | Ge 63%, Rh 35%; stretches Rh–Ge |
| 162.12 | E | 166.92 | 157.39 | 1.74 ± 0.05 | 2.45 | Au 97% |
| 165.11 | B1 | 169.35 | 160.91 | 1.54 ± 0.05 | 2.13 | Rh 100% |
| 165.32 | A1 | 169.83 | 160.86 | 1.64 ± 0.05 | 2.26 | Rh 81%; stretches Rh–Ge |
| 165.77 | E | 170.00 | 161.59 | 1.54 ± 0.05 | 2.11 | Rh 98% |
| 166.82 | E | 171.22 | 162.46 | 1.60 ± 0.06 | 2.19 | Rh 93%; stretches Rh–Ge |
| 169.18 | E | 174.34 | 164.12 | 1.87 ± 0.05 | 2.52 | Au 90% |
| 171.08 | E | 175.62 | 166.58 | 1.65 ± 0.05 | 2.20 | Rh 93% |
| 172.68 | E | 176.71 | 168.69 | 1.47 ± 0.05 | 1.93 | Rh 99% |
| 174.26 | B1 | 178.66 | 169.90 | 1.60 ± 0.05 | 2.09 | Rh 100% |
| 174.60 | E | 180.23 | 169.08 | 2.04 ± 0.05 | 2.66 | Au 94% |
| 177.28 | E | 183.14 | 171.54 | 2.12 ± 0.06 | 2.73 | Au 93% |
| 177.73 | A1 | 182.43 | 173.09 | 1.71 ± 0.05 | 2.19 | Ge 74%, Rh 26%; stretches Rh–Ge |
| 179.16 | E | 183.90 | 174.47 | 1.72 ± 0.06 | 2.19 | Rh 94% |
| 179.62 | A1 | 184.13 | 175.16 | 1.64 ± 0.05 | 2.08 | Rh 96% |
| 180.99 | E | 185.27 | 176.75 | 1.56 ± 0.05 | 1.96 | Rh 99% |
| 184.22 | E | 189.11 | 179.38 | 1.78 ± 0.06 | 2.20 | Rh 99% |
| 186.55 | A1 | 190.71 | 182.43 | 1.51 ± 0.05 | 1.85 | Rh 100% |
| 187.66 | A1 | 191.84 | 183.52 | 1.52 ± 0.05 | 1.85 | Rh 100% |
| 187.75 | E | 192.15 | 183.38 | 1.60 ± 0.05 | 1.95 | Rh 100% |
| 188.18 | B1 | 192.34 | 184.06 | 1.51 ± 0.05 | 1.83 | Rh 100% |
| 188.90 | B1 | 193.11 | 184.72 | 1.53 ± 0.05 | 1.85 | Rh 100% |
| 189.50 | E | 194.96 | 184.09 | 1.99 ± 0.07 | 2.39 | Rh 100% |
| 191.45 | A1 | 195.66 | 187.28 | 1.53 ± 0.05 | 1.82 | Rh 99% |
| 192.11 | B1 | 196.28 | 187.98 | 1.52 ± 0.05 | 1.80 | Rh 100% |
| 192.23 | A1 | 196.41 | 188.08 | 1.52 ± 0.05 | 1.81 | Rh 96% |
| 193.46 | B1 | 197.64 | 189.32 | 1.52 ± 0.05 | 1.79 | Rh 100% |
| 194.40 | A1 | 198.60 | 190.23 | 1.53 ± 0.05 | 1.79 | Rh 96% |
| 195.11 | E | 200.88 | 189.37 | 2.10 ± 0.07 | 2.46 | Rh 99% |
| 198.68 | A1 | 203.18 | 194.23 | 1.64 ± 0.05 | 1.88 | Rh 97% |
| 199.52 | E | 205.32 | 193.76 | 2.11 ± 0.07 | 2.41 | Rh 96% |
| 201.69 | A1 | 208.31 | 195.21 | 2.39 ± 0.06 | 2.71 | Rh 70%, Ge 28%; stretches Rh–Ge |
| 206.29 | E | 212.24 | 200.39 | 2.17 ± 0.07 | 2.39 | Rh 99% |
| 211.94 | E | 217.93 | 206.00 | 2.18 ± 0.07 | 2.34 | Rh 98% |
| 213.77 | A1 | 218.65 | 208.94 | 1.77 ± 0.06 | 1.89 | Rh 99% |
| 217.12 | E | 223.32 | 210.96 | 2.26 ± 0.08 | 2.37 | Rh 99% |
| 221.39 | E | 227.83 | 215.00 | 2.34 ± 0.08 | 2.41 | Rh 100% |
| 225.47 | A1 | 230.89 | 220.10 | 1.97 ± 0.06 | 1.99 | Rh 100% |
| 230.40 | E | 236.63 | 224.23 | 2.27 ± 0.07 | 2.24 | Rh 92%; stretches Rh–Ge |
| 231.89 | A1 | 238.12 | 225.71 | 2.27 ± 0.07 | 2.23 | Rh 100% |
| 233.42 | E | 239.69 | 227.20 | 2.28 ± 0.08 | 2.23 | Rh 95%; stretches Rh–Ge |
| 234.38 | A1 | 240.24 | 228.57 | 2.13 ± 0.07 | 2.08 | Rh 100% |
| 236.06 | A1 | 241.99 | 230.19 | 2.16 ± 0.07 | 2.08 | Rh 100% |
| 244.48 | E | 250.58 | 238.45 | 2.22 ± 0.07 | 2.07 | Rh 95%; stretches Rh–Ge |
| 249.85 | A1 | 255.62 | 244.14 | 2.10 ± 0.07 | 1.91 | Rh 93% |
| 254.79 | A1 | 260.84 | 248.81 | 2.20 ± 0.07 | 1.97 | Rh 96%; stretches Rh–Ge |
| 255.07 | A1 | 260.97 | 249.24 | 2.14 ± 0.07 | 1.92 | Rh 92%; stretches Rh–Ge |

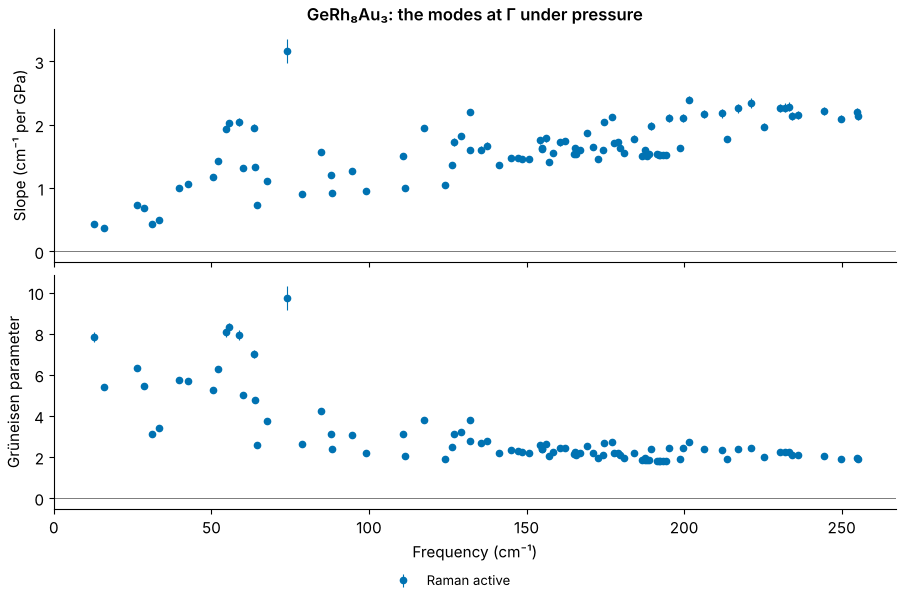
The slope with pressure (top) and the Grüneisen parameter (bottom) of each mode at Γ of polymorph F2-3 of GeRh8Au3. An error bar is half the difference between the slopes from squeezing and from stretching.

The error bars are numerical, and rounded up. They leave out the functional's own error, which is usually the larger, and all effects of temperature.

```
Our DFT code, r²SCAN+rVV10, the stress and forces of a strained cell: 48 atoms (P4mm at rest), 10×10×1 k-points, 500 eV, 22 s (median of 12 runs) on one NVIDIA H100 GPU
Our DFT code, r²SCAN+rVV10, the forces in the squeezed cell: 48 atoms (P4mm at rest), 9×9×1 k-points, 500 eV, 6 s (median of 73 runs) on one NVIDIA H100 GPU
Our DFT code, r²SCAN+rVV10, the forces in the stretched cell: 48 atoms (P4mm at rest), 9×9×1 k-points, 500 eV, 7 s (median of 73 runs) on one NVIDIA H100 GPU
```
